# Simulated properties of Ge2Bi3Sb3F32, polymorph S5

The nominal charges in Ge2Bi3Sb3F32 are Ge +4, Bi +3, Sb +5 and F -1. A structure search gave the polymorphs and their orderings their names. “The learned potential” is the interatomic potential of that search. These logs supplement a report on the compound, whose other calculations supply the inputs that aren't derived here.

S5, an ordered state, as relaxed in r²SCAN+rVV10 with no U, in fractional coordinates:
P1; a 8.153, b 8.844, c 9.562, α 87.5, β 64.9, γ 76.0
Ge 0.399 0.898 0.328
Ge 0.141 0.701 0.001
Bi 0.494 0.593 0.609
Bi 0.879 0.866 0.364
Bi 0.642 0.716 0.970
Sb 0.038 0.452 0.568
Sb 0.761 0.295 0.172
Sb 0.607 0.118 0.738
F 0.973 0.366 0.133
F 0.047 0.895 0.100
F 0.371 0.109 0.884
F 0.347 0.691 0.040
F 0.981 0.669 0.520
F 0.183 0.865 0.340
F 0.238 0.781 0.816
F 0.517 0.700 0.241
F 0.800 0.429 0.586
F 0.636 0.919 0.292
F 0.918 0.545 0.776
F 0.515 0.289 0.640
F 0.886 0.155 0.999
F 0.690 0.459 0.051
F 0.461 0.947 0.126
F 0.919 0.720 0.992
F 0.247 0.515 0.904
F 0.535 0.244 0.223
F 0.853 0.084 0.576
F 0.823 0.139 0.304
F 0.715 0.937 0.823
F 0.645 0.257 0.856
F 0.297 0.083 0.411
F 0.635 0.434 0.358
F 0.034 0.641 0.198
F 0.586 0.975 0.601
F 0.145 0.389 0.360
F 0.713 0.684 0.442
F 0.360 0.808 0.513
F 0.078 0.263 0.654
F 0.596 0.689 0.755
F 0.262 0.494 0.556
Ge has 6 F at 1.70–1.86 Å; Bi has 7 or 8 F at 2.13–2.50 Å; Sb has 6 F at 1.85–1.96 Å.
By those neighbours, no two Ge share an anion; the Bi polyhedra share corners with one another and form isolated groups; no two Sb share an anion. All the bonds between cations and anions together form a three-dimensional network.

A calculation below may use another cell or other axes, or relax the structure again.

## Thermal expansion and heat capacity of polymorph S5

The phonons here are calculated in the learned interatomic potential that was used for the structure search.

A harmonic crystal doesn't expand. A real one does because its frequencies change with strain, so that straining it can lower the phonons' free energy at the cost of some elastic energy. Two routes are taken. The first expands to first order about the static structure, which gives every direction. The second finds the least of the free energy over several volumes, which also gives the bulk modulus against temperature, but it keeps the static shape of the cell at each volume. Neither includes the change of frequency that the phonons' own amplitudes bring.

### Polymorph S5

The structure (P1, 40 atoms) was taken from DFT and relaxed again in the learned potential, since phonons need a structure at rest in the forces that are used. Its volume went from 15.120 to 15.165 Å³ per atom, a change of 0.3%, and the furthest that an atom moved within the cell was 0.091 Å. The conventional cell is then a = 8.139, b = 8.893 and c = 9.560 Å, with α = 87.2°, β = 65.1° and γ = 75.6°.

The force constants come from moving each of the 40 atoms of the primitive cell by ±0.02 Å along three axes, in a supercell of 3120 atoms whose shortest repeat is 38.2 Å. On a mesh of 8×8×6 wave vectors, which avoids Γ, the frequencies reach 23.75 THz and average 9.00 THz. As interpolated, the lowest is imaginary, at 0.36i THz, and the 0.04% of the modes that are imaginary or under 0.1 THz are left out of every sum.

The softest interpolated modes were calculated again in supercells that hold their wave vectors, which are given in the conventional cell's reciprocal axes.

| q | Atoms in the supercell | Lowest mode as interpolated (THz) | Calculated directly (THz) |
| --- | --- | --- | --- |
| (0, 1/4, 0) | 160 | 0.46i | 0.21 |

The mesh's modes are spread as follows, per atom of the crystal. Each mode is divided among the elements by their shares of its kinetic energy.

| Frequency (THz) | All | F | Ge | Sb | Bi |
| --- | --- | --- | --- | --- | --- |
| 0.00 to 0.79 | 0.0398 | 0.0202 | 0.0023 | 0.0080 | 0.0093 |
| 0.79 to 1.58 | 0.1797 | 0.0991 | 0.0109 | 0.0373 | 0.0325 |
| 1.58 to 2.38 | 0.2273 | 0.1311 | 0.0086 | 0.0353 | 0.0524 |
| 2.38 to 3.17 | 0.1949 | 0.1258 | 0.0077 | 0.0189 | 0.0425 |
| 3.17 to 3.96 | 0.1611 | 0.1048 | 0.0108 | 0.0105 | 0.0349 |
| 3.96 to 4.75 | 0.1462 | 0.1101 | 0.0108 | 0.0035 | 0.0218 |
| 4.75 to 5.54 | 0.1258 | 0.1063 | 0.0055 | 0.0022 | 0.0118 |
| 5.54 to 6.33 | 0.1987 | 0.1872 | 0.0019 | 0.0029 | 0.0067 |
| 6.33 to 7.13 | 0.0758 | 0.0705 | 0.0022 | 0.0014 | 0.0016 |
| 7.13 to 7.92 | 0.0915 | 0.0827 | 0.0031 | 0.0045 | 0.0012 |
| 7.92 to 8.71 | 0.2583 | 0.2266 | 0.0027 | 0.0274 | 0.0017 |
| 8.71 to 9.50 | 0.1818 | 0.1590 | 0.0033 | 0.0179 | 0.0016 |
| 9.50 to 10.29 | 0.1428 | 0.1191 | 0.0142 | 0.0079 | 0.0016 |
| 10.29 to 11.09 | 0.0974 | 0.0764 | 0.0190 | 0.0005 | 0.0015 |
| 11.09 to 11.88 | 0.0729 | 0.0608 | 0.0109 | 0.0002 | 0.0010 |
| 11.88 to 12.67 | 0.0212 | 0.0199 | 0.0010 | 0.0001 | 0.0003 |
| 12.67 to 13.46 | 0.0335 | 0.0321 | 0.0009 | 0.0001 | 0.0004 |
| 13.46 to 14.25 | 0.0533 | 0.0516 | 0.0008 | 0.0003 | 0.0006 |
| 14.25 to 15.04 | 0.0579 | 0.0560 | 0.0010 | 0.0005 | 0.0004 |
| 15.04 to 15.84 | 0.0638 | 0.0598 | 0.0023 | 0.0016 | 0.0001 |
| 15.84 to 16.63 | 0.0880 | 0.0791 | 0.0055 | 0.0033 | 0.0002 |
| 16.63 to 17.42 | 0.0413 | 0.0383 | 0.0013 | 0.0015 | 0.0001 |
| 17.42 to 18.21 | 0.0408 | 0.0355 | 0.0027 | 0.0024 | 0.0001 |
| 18.21 to 19.00 | 0.0809 | 0.0702 | 0.0067 | 0.0038 | 0.0002 |
| 19.00 to 19.80 | 0.0815 | 0.0749 | 0.0022 | 0.0043 | 0.0001 |
| 19.80 to 20.59 | 0.0426 | 0.0398 | 0.0004 | 0.0023 | 0.0000 |
| 20.59 to 21.38 | 0.0663 | 0.0548 | 0.0049 | 0.0066 | 0.0001 |
| 21.38 to 22.17 | 0.0820 | 0.0676 | 0.0007 | 0.0137 | 0.0000 |
| 22.17 to 22.96 | 0.0267 | 0.0208 | 0.0001 | 0.0058 | 0.0000 |
| 22.96 to 23.75 | 0.0250 | 0.0192 | 0.0056 | 0.0001 | 0.0000 |

#### Heat capacity and entropy

With x = hν/kT, a mode adds k·x²eˣ/(eˣ − 1)² to the heat capacity, k[x/(eˣ − 1) − ln(1 − e⁻ˣ)] to the entropy, and hν/2 + kT ln(1 − e⁻ˣ) to the free energy. These are averaged over the mesh, and given per atom. The mean square frequency is 120.28 THz², which corresponds to a Debye temperature of (h/k)·√(5⟨ν²⟩/3) = 679 K.

| T (K) | Free energy (meV) | Energy (meV) | Entropy (k) | Cv (k) | Cv (J/(g K)) |
| --- | --- | --- | --- | --- | --- |
| 0 | 55.81 | 55.81 | 0.0000 | 0.0000 | 0.0000 |
| 30 | 55.64 | 56.15 | 0.1949 | 0.3527 | 0.0672 |
| 40 | 55.42 | 56.52 | 0.3179 | 0.5078 | 0.0968 |
| 50 | 55.10 | 57.02 | 0.4469 | 0.6527 | 0.1244 |
| 75 | 53.78 | 58.79 | 0.7755 | 0.9833 | 0.1874 |
| 100 | 51.76 | 61.23 | 1.0989 | 1.2717 | 0.2423 |
| 125 | 49.05 | 64.24 | 1.4098 | 1.5169 | 0.2890 |
| 150 | 45.69 | 67.74 | 1.7052 | 1.7237 | 0.3284 |
| 200 | 37.16 | 75.89 | 2.2477 | 2.0451 | 0.3897 |
| 250 | 26.41 | 85.23 | 2.7300 | 2.2737 | 0.4332 |
| 300 | 13.71 | 95.39 | 3.1598 | 2.4367 | 0.4643 |
| 350 | −0.75 | 106.16 | 3.5447 | 2.5544 | 0.4867 |
| 400 | −16.79 | 117.36 | 3.8918 | 2.6407 | 0.5032 |
| 450 | −34.24 | 128.88 | 4.2067 | 2.7053 | 0.5155 |
| 500 | −53.00 | 140.65 | 4.4944 | 2.7545 | 0.5249 |
| 600 | −93.98 | 164.71 | 5.0031 | 2.8228 | 0.5379 |
| 700 | −139.02 | 189.23 | 5.4418 | 2.8665 | 0.5462 |
| 800 | −187.61 | 214.07 | 5.8266 | 2.8960 | 0.5518 |
| 900 | −239.32 | 239.12 | 6.1690 | 2.9167 | 0.5558 |
| 1000 | −293.83 | 264.32 | 6.4771 | 2.9318 | 0.5586 |

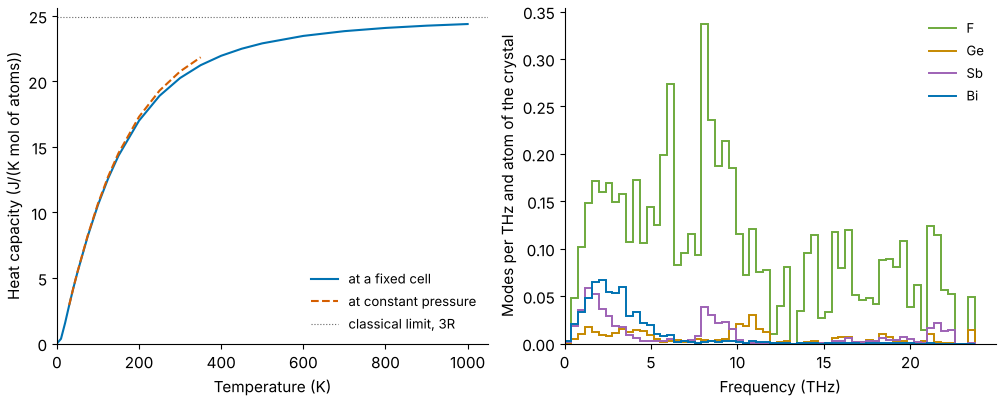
The lattice's heat capacity in S5 (left), and the density of the phonons from which it comes, divided among the elements by their shares of each mode's kinetic energy (right). The curve at constant pressure ends before the strain from warming passes 1.7% in the mean or 3% in one direction.

#### Stiffness

The cell was strained by ±0.6% in each of the six Voigt directions, with shears as engineering strains, and its atoms were relaxed each time. x, y and z are the Cartesian axes in which the conventional cell's unit vectors are a = (1.000, 0.001, 0.000), b = (0.248, 0.969, 0.000), c = (0.421, −0.058, 0.905). Stresses are in GPa, and positive in tension.

| Strain | xx | yy | zz | yz | xz | xy | Energy (meV/atom) | Largest shift (Å) |
| --- | --- | --- | --- | --- | --- | --- | --- | --- |
| +xx | 0.515 | 0.052 | 0.055 | −0.006 | 0.015 | 0.016 | 0.150 | 0.040 |
| −xx | −0.542 | −0.054 | −0.053 | 0.012 | −0.023 | −0.016 | 0.155 | 0.044 |
| +yy | 0.051 | 0.268 | 0.103 | −0.040 | −0.012 | −0.023 | 0.079 | 0.035 |
| −yy | −0.056 | −0.290 | −0.115 | 0.042 | 0.012 | 0.025 | 0.083 | 0.032 |
| +zz | 0.052 | 0.104 | 0.290 | 0.004 | 0.019 | −0.028 | 0.086 | 0.032 |
| −zz | −0.053 | −0.112 | −0.318 | −0.002 | −0.007 | 0.027 | 0.091 | 0.033 |
| +yz | −0.009 | −0.040 | 0.002 | 0.075 | −0.013 | −0.010 | 0.023 | 0.032 |
| −yz | 0.008 | 0.043 | −0.003 | −0.075 | 0.013 | 0.011 | 0.023 | 0.033 |
| +xz | 0.018 | −0.012 | 0.008 | −0.013 | 0.065 | 0.010 | 0.020 | 0.037 |
| −xz | −0.020 | 0.010 | −0.017 | 0.014 | −0.057 | −0.012 | 0.018 | 0.040 |
| +xy | 0.016 | −0.024 | −0.027 | −0.010 | 0.011 | 0.026 | 0.009 | 0.031 |
| −xy | −0.017 | 0.024 | 0.027 | 0.011 | −0.010 | −0.028 | 0.009 | 0.031 |

Each column of the stiffness is the difference between two such stresses over 0.012. So C₁₁ = (0.515 − (−0.542))/0.012 = 88.1 GPa. Making the matrix symmetric and giving it the relaxed structure's symmetry changes no entry by more than 0.1 GPa.

| C (GPa) | xx | yy | zz | yz | xz | xy |
| --- | --- | --- | --- | --- | --- | --- |
| xx | 88.1 | 8.9 | 8.9 | −1.4 | 3.2 | 2.7 |
| yy | 8.9 | 46.5 | 18.1 | −6.9 | −1.9 | −4.0 |
| zz | 8.9 | 18.1 | 50.7 | 0.4 | 2.1 | −4.5 |
| yz | −1.4 | −6.9 | 0.4 | 12.5 | −2.2 | −1.7 |
| xz | 3.2 | −1.9 | 2.1 | −2.2 | 10.1 | 1.8 |
| xy | 2.7 | −4.0 | −4.5 | −1.7 | 1.8 | 4.4 |

Its least eigenvalue is 3.0 GPa, so it resists every strain. Its inverse is the compliance S, and one over the sum of S's upper left nine entries is the static bulk modulus under even pressure, 24.1 GPa.

#### Grüneisen parameters

The force constants were calculated again in each of the twelve strained cells. A mode with eigenvector e and angular frequency ω then has γᵢ = −⟨e|∂D/∂εᵢ|e⟩/(2ω²) = −∂ln ω/∂εᵢ, where D is the dynamical matrix, and its volume parameter is the mean of γ along x, y and z. The optical modes at Γ are these. Modes within 0.005 THz share their mean. No separate long-range electric term is added to the phonons, so the splitting of longitudinal from transverse optical modes is missing at Γ and rough near it.

| Mode | THz | Mostly | γ xx | γ yy | γ zz | γ volume |
| --- | --- | --- | --- | --- | --- | --- |
| 4 | 0.80 | F 90% | 5.06 | −2.25 | 5.94 | 2.92 |
| 5 | 1.09 | F 59% | 2.28 | 2.25 | 3.02 | 2.52 |
| 6 | 1.30 | F 75% | −3.04 | −0.36 | 1.03 | −0.79 |
| 7 | 1.32 | F 58% | 1.05 | 0.92 | 1.82 | 1.26 |
| 8 | 1.37 | F 52% | 1.86 | 1.15 | 1.59 | 1.53 |
| 9 | 1.46 | F 52% | −1.67 | 0.39 | 0.52 | −0.25 |
| 10 | 1.60 | F 48% | 0.38 | 0.96 | 1.65 | 1.00 |
| 11 | 1.73 | F 61% | 0.87 | 2.68 | 2.47 | 2.01 |
| 12 | 1.81 | F 54% | 1.34 | 2.20 | 2.64 | 2.06 |
| 13 | 1.90 | F 47% | 0.81 | 2.69 | 3.74 | 2.41 |
| 14 | 1.95 | F 60% | 1.17 | 1.33 | 1.80 | 1.43 |
| 15 | 2.00 | F 63% | 0.09 | 2.06 | 2.36 | 1.50 |
| 16 | 2.08 | F 52% | 1.00 | 2.14 | 2.17 | 1.77 |
| 17 | 2.22 | F 51% | 0.67 | 1.95 | 1.03 | 1.22 |
| 18 | 2.25 | F 63% | 2.14 | 1.56 | 0.36 | 1.35 |
| 19 | 2.40 | F 54% | 2.36 | 1.71 | 2.17 | 2.08 |
| 20 | 2.42 | F 67% | 1.87 | 1.73 | 1.50 | 1.70 |
| 21 | 2.56 | F 78% | 1.50 | 0.13 | 0.38 | 0.67 |
| 22 | 2.70 | F 54% | 0.43 | 0.62 | 0.42 | 0.49 |
| 23 | 2.76 | F 75% | 0.74 | 3.61 | 1.10 | 1.82 |
| 24 | 2.85 | F 64% | −0.02 | 1.99 | 2.76 | 1.57 |
| 25 | 2.95 | F 53% | 1.38 | 1.82 | 1.15 | 1.45 |
| 26 | 3.05 | F 62% | 0.93 | 1.08 | 1.05 | 1.02 |
| 27 | 3.13 | F 60% | 0.84 | 2.22 | 1.34 | 1.46 |
| 28 | 3.19 | F 62% | 1.57 | 1.41 | 0.91 | 1.30 |
| 29 | 3.29 | F 68% | 3.31 | 1.43 | 0.87 | 1.87 |
| 30 | 3.43 | F 68% | 1.56 | 1.43 | 1.40 | 1.46 |
| 31 | 3.55 | F 69% | 0.85 | 1.15 | 1.18 | 1.06 |
| 32 | 3.78 | F 77% | 0.75 | 1.12 | 1.06 | 0.97 |
| 33 | 3.92 | F 75% | −0.04 | 1.37 | 1.00 | 0.78 |
| 34 | 4.12 | F 85% | 0.41 | 1.63 | 2.04 | 1.36 |
| 35 | 4.22 | F 73% | 0.22 | 1.88 | 1.39 | 1.16 |
| 36 | 4.25 | F 78% | 1.18 | 0.96 | 0.62 | 0.92 |
| 37 | 4.42 | F 65% | −0.05 | 0.69 | 0.95 | 0.53 |
| 38 | 4.51 | F 63% | 0.03 | 0.52 | 1.89 | 0.81 |
| 39 | 4.73 | F 85% | −0.15 | 0.60 | 1.73 | 0.73 |
| 40 | 4.88 | F 89% | 0.34 | 0.20 | 0.38 | 0.31 |
| 41 | 5.07 | F 95% | 0.01 | 0.33 | 0.68 | 0.34 |
| 42 | 5.12 | F 93% | 0.24 | 0.69 | 0.16 | 0.36 |
| 43 | 5.36 | F 93% | −0.01 | 0.99 | 0.19 | 0.39 |
| 44 | 5.59 | F 91% | 0.33 | 0.58 | 0.41 | 0.44 |
| 45 | 5.63 | F 97% | 0.21 | −0.04 | 0.58 | 0.25 |
| 46 | 5.92 | F 95% | 0.12 | 0.07 | 0.52 | 0.24 |
| 47 | 5.95 | F 91% | 0.63 | 0.83 | 0.55 | 0.67 |
| 48 | 6.05 | F 98% | 0.24 | 0.60 | 0.58 | 0.48 |
| 49 | 6.11 | F 93% | 0.14 | 0.93 | 0.17 | 0.41 |
| 50 | 6.16 | F 97% | 0.51 | 0.75 | 0.78 | 0.68 |
| 51 | 6.20 | F 94% | 0.38 | 0.52 | 0.13 | 0.34 |
| 52 | 6.50 | F 93% | 0.07 | 0.55 | 0.22 | 0.28 |
| 53 | 6.76 | F 96% | 0.61 | 0.20 | 0.54 | 0.45 |
| 54 | 6.99 | F 92% | 0.55 | 0.48 | 1.06 | 0.69 |
| 55 | 7.06 | F 91% | 0.90 | 0.86 | 0.70 | 0.82 |
| 56 | 7.26 | F 97% | 0.26 | 0.18 | 0.53 | 0.32 |
| 57 | 7.62 | F 89% | −0.03 | 0.26 | 0.41 | 0.21 |
| 58 | 7.86 | F 85% | 0.08 | −0.06 | −0.03 | 0.00 |
| 59 | 7.97 | F 92% | 0.21 | 0.07 | 0.10 | 0.13 |
| 60 | 8.01 | F 81% | 0.23 | −0.05 | −0.13 | 0.02 |
| 61 | 8.10 | F 92% | 0.17 | 0.28 | 0.32 | 0.26 |
| 62 | 8.19 | F 94% | 0.00 | 0.32 | 0.53 | 0.28 |
| 63 | 8.22 | F 82% | 0.12 | 0.03 | 0.11 | 0.09 |
| 64 | 8.31 | F 87% | 0.07 | 0.45 | 0.12 | 0.21 |
| 65 | 8.36 | F 79% | 0.09 | 0.18 | 0.18 | 0.15 |
| 66 | 8.44 | F 89% | −0.03 | 0.14 | 0.32 | 0.14 |
| 67 | 8.56 | F 85% | 0.16 | 0.74 | 0.30 | 0.40 |
| 68 | 8.60 | F 90% | 0.50 | 0.26 | 0.36 | 0.37 |
| 69 | 8.74 | F 76% | 0.11 | 0.46 | 0.31 | 0.29 |
| 70 | 8.83 | F 97% | 0.33 | 0.12 | 0.06 | 0.17 |
| 71 | 8.97 | F 87% | 0.54 | 0.37 | 0.21 | 0.38 |
| 72 | 9.16 | F 89% | 0.31 | 0.36 | 0.40 | 0.35 |
| 73 | 9.20 | F 93% | 0.21 | 0.23 | 0.17 | 0.20 |
| 74 | 9.26 | F 87% | 0.47 | 0.34 | 0.11 | 0.30 |
| 75 | 9.45 | F 82% | 0.32 | 0.75 | 0.34 | 0.47 |
| 76 | 9.57 | F 84% | 0.60 | 0.28 | 0.31 | 0.40 |
| 77 | 9.64 | F 90% | 0.30 | 0.19 | 0.26 | 0.25 |
| 78 | 9.66 | F 89% | 0.48 | 0.27 | 0.37 | 0.37 |
| 79 | 9.84 | F 78% | 0.85 | 0.28 | 0.25 | 0.46 |
| 80 | 9.99 | F 67% | 0.99 | 0.20 | 0.25 | 0.48 |
| 81 | 10.05 | F 91% | −0.12 | 0.04 | 0.19 | 0.03 |
| 82 | 10.41 | F 73% | 0.71 | −0.07 | 0.40 | 0.35 |
| 83 | 10.62 | F 85% | 0.30 | −0.13 | 0.50 | 0.22 |
| 84 | 10.88 | F 77% | 0.76 | 0.14 | 0.11 | 0.34 |
| 85 | 11.00 | F 79% | 0.20 | 0.19 | 0.45 | 0.28 |
| 86 | 11.16 | F 77% | 0.96 | −0.02 | 0.51 | 0.48 |
| 87 | 11.37 | F 80% | 0.53 | 0.10 | 0.15 | 0.26 |
| 88 | 11.67 | F 85% | 0.18 | 0.26 | 0.86 | 0.44 |
| 89 | 12.70 | F 96% | 0.95 | 0.06 | 0.35 | 0.45 |
| 90 | 12.92 | F 96% | 1.02 | −0.01 | 0.82 | 0.61 |
| 91 | 13.91 | F 96% | 1.20 | 0.23 | 0.38 | 0.60 |
| 92 | 14.17 | F 96% | 1.43 | 0.53 | −0.05 | 0.64 |
| 93 | 14.37 | F 97% | 0.78 | 0.37 | 1.42 | 0.86 |
| 94 | 14.55 | F 96% | 2.39 | 0.38 | 0.48 | 1.08 |
| 95 | 14.98 | F 95% | 0.33 | 0.76 | 0.39 | 0.49 |
| 96 | 15.57 | F 90% | 0.49 | 0.37 | 0.42 | 0.43 |
| 97 | 15.72 | F 90% | 0.33 | 0.52 | 0.66 | 0.50 |
| 98 | 15.85 | F 91% | 0.79 | 0.46 | 0.52 | 0.59 |
| 99 | 15.96 | F 89% | 0.16 | 0.29 | 0.43 | 0.29 |
| 100 | 16.14 | F 87% | 0.22 | 0.12 | 0.72 | 0.35 |
| 101 | 16.59 | F 94% | 0.26 | 0.37 | 0.26 | 0.30 |
| 102 | 16.95 | F 96% | 0.23 | 0.54 | 0.41 | 0.39 |
| 103 | 17.13 | F 92% | 0.49 | 0.36 | 0.57 | 0.47 |
| 104 | 18.03 | F 87% | 0.40 | 0.41 | 0.37 | 0.39 |
| 105 | 18.17 | F 88% | 0.35 | 0.22 | 0.27 | 0.28 |
| 106 | 18.44 | F 79% | 0.38 | −0.07 | 0.71 | 0.34 |
| 107 | 18.83 | F 89% | 0.31 | 0.19 | 0.21 | 0.24 |
| 108 | 18.91 | F 93% | 0.59 | 0.23 | 0.11 | 0.31 |
| 109 | 19.38 | F 94% | 0.27 | 0.22 | 0.13 | 0.21 |
| 110 | 19.50 | F 90% | 0.40 | 0.30 | 0.37 | 0.36 |
| 111 | 19.64 | F 95% | 0.42 | 0.23 | 0.22 | 0.29 |
| 112 | 20.30 | F 97% | 0.05 | 0.19 | 0.03 | 0.09 |
| 113 | 20.94 | F 83% | −0.08 | 0.00 | −0.38 | −0.16 |
| 114 | 21.23 | F 82% | −0.07 | 0.03 | −0.13 | −0.06 |
| 115 | 21.28 | F 84% | −0.04 | −0.05 | 0.08 | 0.00 |
| 116 | 21.54 | F 81% | −0.04 | 0.00 | 0.08 | 0.02 |
| 117 | 21.64 | F 87% | 0.03 | −0.07 | 0.00 | −0.01 |
| 118 | 22.05 | F 81% | 0.13 | 0.11 | 0.12 | 0.12 |
| 119 | 22.29 | F 78% | 0.00 | 0.13 | −0.02 | 0.04 |
| 120 | 23.59 | F 77% | 0.02 | 0.25 | 0.17 | 0.14 |

Over the whole mesh, with the branches numbered by frequency at each wave vector:

| Branch | Range (THz) | Mean γ | Its standard deviation | Heat capacity at 300 K (k) | Mostly |
| --- | --- | --- | --- | --- | --- |
| 1 | 0.36i to 0.81 | −0.07 | 5.62 | 0.952 | F 50% |
| 2 | 0.19 to 0.96 | 0.64 | 1.03 | 0.999 | F 54% |
| 3 | 0.33 to 1.11 | 1.40 | 0.81 | 0.998 | F 58% |
| 4 | 0.79 to 1.18 | 1.66 | 0.95 | 0.998 | F 56% |
| 5 | 1.03 to 1.29 | 1.48 | 0.92 | 0.997 | F 53% |
| 6 | 1.16 to 1.34 | 1.38 | 0.85 | 0.997 | F 56% |
| 7 | 1.23 to 1.45 | 1.49 | 0.66 | 0.996 | F 55% |
| 8 | 1.32 to 1.57 | 1.63 | 0.61 | 0.996 | F 53% |
| 9 | 1.42 to 1.69 | 1.50 | 0.60 | 0.995 | F 54% |
| 10 | 1.48 to 1.73 | 1.54 | 0.49 | 0.994 | F 54% |
| 11 | 1.62 to 1.80 | 1.58 | 0.37 | 0.994 | F 57% |
| 12 | 1.70 to 1.92 | 1.59 | 0.50 | 0.993 | F 57% |
| 13 | 1.76 to 1.99 | 1.52 | 0.42 | 0.992 | F 59% |
| 14 | 1.84 to 2.15 | 1.46 | 0.48 | 0.992 | F 57% |
| 15 | 1.91 to 2.19 | 1.60 | 0.40 | 0.991 | F 56% |
| 16 | 2.02 to 2.26 | 1.54 | 0.40 | 0.990 | F 55% |
| 17 | 2.15 to 2.34 | 1.39 | 0.28 | 0.989 | F 59% |
| 18 | 2.24 to 2.43 | 1.55 | 0.39 | 0.988 | F 64% |
| 19 | 2.35 to 2.52 | 1.47 | 0.40 | 0.987 | F 64% |
| 20 | 2.40 to 2.60 | 1.37 | 0.39 | 0.987 | F 65% |
| 21 | 2.49 to 2.69 | 1.30 | 0.36 | 0.986 | F 66% |
| 22 | 2.67 to 2.82 | 1.35 | 0.29 | 0.984 | F 65% |
| 23 | 2.73 to 2.93 | 1.43 | 0.32 | 0.983 | F 66% |
| 24 | 2.81 to 3.06 | 1.25 | 0.21 | 0.982 | F 64% |
| 25 | 2.93 to 3.17 | 1.08 | 0.29 | 0.981 | F 64% |
| 26 | 3.06 to 3.28 | 1.17 | 0.23 | 0.979 | F 63% |
| 27 | 3.14 to 3.34 | 1.21 | 0.25 | 0.978 | F 66% |
| 28 | 3.19 to 3.45 | 1.21 | 0.24 | 0.977 | F 63% |
| 29 | 3.29 to 3.58 | 1.18 | 0.23 | 0.975 | F 62% |
| 30 | 3.41 to 3.64 | 1.05 | 0.18 | 0.974 | F 61% |
| 31 | 3.55 to 3.77 | 0.95 | 0.26 | 0.972 | F 68% |
| 32 | 3.70 to 3.93 | 0.90 | 0.26 | 0.969 | F 67% |
| 33 | 3.92 to 4.07 | 0.87 | 0.25 | 0.967 | F 81% |
| 34 | 4.02 to 4.19 | 1.04 | 0.23 | 0.965 | F 79% |
| 35 | 4.13 to 4.35 | 0.86 | 0.23 | 0.963 | F 72% |
| 36 | 4.25 to 4.40 | 0.86 | 0.20 | 0.961 | F 74% |
| 37 | 4.37 to 4.56 | 0.81 | 0.23 | 0.958 | F 67% |
| 38 | 4.53 to 4.74 | 0.53 | 0.09 | 0.955 | F 81% |
| 39 | 4.74 to 5.00 | 0.68 | 0.14 | 0.951 | F 77% |
| 40 | 4.89 to 5.08 | 0.40 | 0.12 | 0.948 | F 82% |
| 41 | 5.05 to 5.23 | 0.51 | 0.10 | 0.946 | F 87% |
| 42 | 5.12 to 5.32 | 0.60 | 0.13 | 0.944 | F 88% |
| 43 | 5.26 to 5.52 | 0.53 | 0.11 | 0.940 | F 88% |
| 44 | 5.53 to 5.67 | 0.28 | 0.09 | 0.936 | F 92% |
| 45 | 5.64 to 5.75 | 0.25 | 0.07 | 0.933 | F 96% |
| 46 | 5.82 to 5.93 | 0.57 | 0.14 | 0.930 | F 94% |
| 47 | 5.86 to 6.01 | 0.44 | 0.12 | 0.928 | F 95% |
| 48 | 5.98 to 6.07 | 0.41 | 0.07 | 0.926 | F 96% |
| 49 | 6.07 to 6.17 | 0.49 | 0.10 | 0.924 | F 95% |
| 50 | 6.13 to 6.23 | 0.57 | 0.10 | 0.922 | F 95% |
| 51 | 6.20 to 6.34 | 0.48 | 0.06 | 0.920 | F 90% |
| 52 | 6.44 to 6.57 | 0.32 | 0.03 | 0.915 | F 92% |
| 53 | 6.67 to 6.82 | 0.42 | 0.04 | 0.908 | F 95% |
| 54 | 6.73 to 7.02 | 0.61 | 0.06 | 0.904 | F 92% |
| 55 | 7.08 to 7.31 | 0.70 | 0.16 | 0.896 | F 93% |
| 56 | 7.27 to 7.43 | 0.55 | 0.14 | 0.892 | F 93% |
| 57 | 7.62 to 7.77 | 0.17 | 0.03 | 0.882 | F 90% |
| 58 | 7.86 to 7.94 | 0.05 | 0.03 | 0.877 | F 86% |
| 59 | 7.94 to 8.02 | 0.15 | 0.06 | 0.875 | F 92% |
| 60 | 8.01 to 8.07 | 0.14 | 0.07 | 0.873 | F 88% |
| 61 | 8.06 to 8.12 | 0.21 | 0.06 | 0.871 | F 90% |
| 62 | 8.11 to 8.19 | 0.20 | 0.06 | 0.870 | F 89% |
| 63 | 8.17 to 8.30 | 0.15 | 0.06 | 0.867 | F 84% |
| 64 | 8.26 to 8.37 | 0.24 | 0.06 | 0.865 | F 86% |
| 65 | 8.33 to 8.43 | 0.24 | 0.05 | 0.863 | F 88% |
| 66 | 8.42 to 8.56 | 0.23 | 0.06 | 0.860 | F 85% |
| 67 | 8.51 to 8.60 | 0.28 | 0.08 | 0.857 | F 89% |
| 68 | 8.60 to 8.73 | 0.24 | 0.06 | 0.855 | F 85% |
| 69 | 8.67 to 8.91 | 0.24 | 0.04 | 0.850 | F 85% |
| 70 | 8.84 to 8.97 | 0.29 | 0.04 | 0.847 | F 88% |
| 71 | 8.93 to 9.10 | 0.32 | 0.04 | 0.844 | F 89% |
| 72 | 9.05 to 9.17 | 0.32 | 0.06 | 0.840 | F 88% |
| 73 | 9.13 to 9.22 | 0.35 | 0.07 | 0.838 | F 87% |
| 74 | 9.23 to 9.33 | 0.32 | 0.08 | 0.835 | F 88% |
| 75 | 9.32 to 9.48 | 0.42 | 0.09 | 0.831 | F 87% |
| 76 | 9.45 to 9.60 | 0.34 | 0.06 | 0.827 | F 87% |
| 77 | 9.57 to 9.71 | 0.37 | 0.04 | 0.823 | F 87% |
| 78 | 9.67 to 9.84 | 0.34 | 0.07 | 0.820 | F 84% |
| 79 | 9.82 to 9.95 | 0.36 | 0.10 | 0.815 | F 81% |
| 80 | 9.91 to 10.10 | 0.47 | 0.10 | 0.811 | F 76% |
| 81 | 10.09 to 10.27 | 0.22 | 0.09 | 0.805 | F 87% |
| 82 | 10.35 to 10.62 | 0.29 | 0.10 | 0.795 | F 75% |
| 83 | 10.63 to 10.83 | 0.18 | 0.09 | 0.787 | F 85% |
| 84 | 10.76 to 10.91 | 0.38 | 0.08 | 0.782 | F 76% |
| 85 | 10.92 to 11.14 | 0.52 | 0.07 | 0.777 | F 76% |
| 86 | 11.17 to 11.49 | 0.24 | 0.12 | 0.767 | F 83% |
| 87 | 11.35 to 11.64 | 0.41 | 0.11 | 0.760 | F 83% |
| 88 | 11.47 to 12.28 | 0.37 | 0.11 | 0.751 | F 87% |
| 89 | 12.50 to 12.87 | 0.43 | 0.08 | 0.719 | F 95% |
| 90 | 12.67 to 13.05 | 0.67 | 0.08 | 0.713 | F 96% |
| 91 | 13.59 to 14.10 | 0.60 | 0.05 | 0.675 | F 97% |
| 92 | 13.97 to 14.26 | 0.61 | 0.07 | 0.663 | F 97% |
| 93 | 14.23 to 14.41 | 0.66 | 0.14 | 0.657 | F 97% |
| 94 | 14.40 to 14.60 | 0.81 | 0.14 | 0.652 | F 97% |
| 95 | 14.93 to 15.15 | 0.52 | 0.01 | 0.630 | F 96% |
| 96 | 15.51 to 15.64 | 0.25 | 0.07 | 0.611 | F 93% |
| 97 | 15.66 to 15.81 | 0.45 | 0.08 | 0.605 | F 93% |
| 98 | 15.87 to 16.07 | 0.48 | 0.09 | 0.596 | F 90% |
| 99 | 15.99 to 16.41 | 0.47 | 0.08 | 0.586 | F 88% |
| 100 | 16.15 to 16.58 | 0.44 | 0.10 | 0.579 | F 89% |
| 101 | 16.54 to 16.86 | 0.35 | 0.05 | 0.572 | F 93% |
| 102 | 16.78 to 17.25 | 0.47 | 0.07 | 0.558 | F 93% |
| 103 | 17.13 to 17.89 | 0.45 | 0.04 | 0.537 | F 88% |
| 104 | 17.63 to 18.35 | 0.41 | 0.04 | 0.521 | F 87% |
| 105 | 18.20 to 18.56 | 0.35 | 0.05 | 0.509 | F 84% |
| 106 | 18.43 to 18.81 | 0.32 | 0.04 | 0.501 | F 85% |
| 107 | 18.83 to 19.02 | 0.32 | 0.05 | 0.491 | F 91% |
| 108 | 18.92 to 19.29 | 0.31 | 0.04 | 0.485 | F 91% |
| 109 | 19.24 to 19.50 | 0.25 | 0.09 | 0.474 | F 93% |
| 110 | 19.49 to 19.67 | 0.27 | 0.06 | 0.468 | F 92% |
| 111 | 19.62 to 20.03 | 0.29 | 0.02 | 0.459 | F 89% |
| 112 | 20.31 to 20.37 | 0.11 | 0.01 | 0.443 | F 97% |
| 113 | 20.93 to 21.15 | −0.15 | 0.02 | 0.420 | F 81% |
| 114 | 21.15 to 21.28 | −0.02 | 0.02 | 0.415 | F 84% |
| 115 | 21.29 to 21.45 | 0.00 | 0.02 | 0.409 | F 83% |
| 116 | 21.54 to 21.66 | 0.01 | 0.01 | 0.403 | F 83% |
| 117 | 21.65 to 21.94 | 0.01 | 0.01 | 0.398 | F 84% |
| 118 | 22.00 to 22.24 | 0.10 | 0.01 | 0.387 | F 81% |
| 119 | 22.30 to 22.56 | 0.05 | 0.01 | 0.376 | F 78% |
| 120 | 23.60 to 23.75 | 0.15 | 0.00 | 0.341 | F 77% |

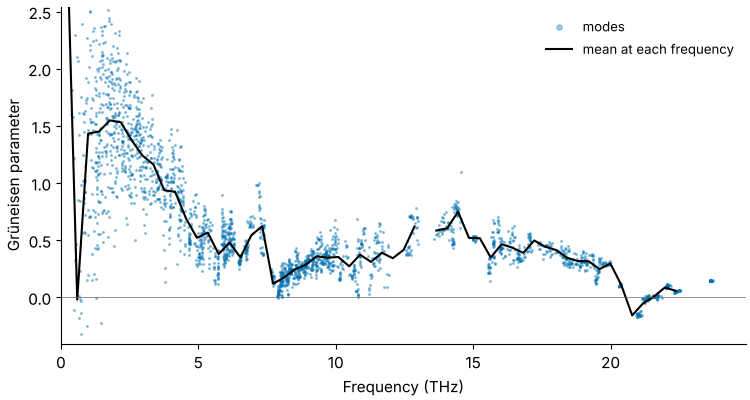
The volume Grüneisen parameters of 2,500 modes of S5 picked at random from the mesh, of which 23 lie outside the plot. A positive one softens as the crystal swells. Modes with a negative one hold 2.3% of the heat capacity at 300 K.

#### Expansion to first order

Warming at a fixed cell builds up a thermal pressure, positive in compression, whose slope with temperature is Σ c·γᵢ/V over the modes, where c is a mode's heat capacity. Letting the cell yield turns that into α = S·Σ c·γ/V. At 300 K, Cv = 2.4367 k per atom and V = 15.165 Å³ per atom, so Cv/V = 2.2185 MPa/K.

| Direction | γ, weighted by heat capacity | Thermal pressure's slope (MPa/K) | α (10⁻⁶/K) |
| --- | --- | --- | --- |
| xx | 0.575 | 1.275 | 4.56 |
| yy | 0.677 | 1.502 | 29.35 |
| zz | 0.836 | 1.855 | 41.53 |
| yz | −0.056 | −0.124 | 18.47 |
| xz | −0.107 | −0.238 | −52.10 |
| xy | 0.129 | 0.286 | 159.07 |

The first three add up to a volume coefficient of 75.4×10⁻⁶/K, and the shears are engineering strains. The tensor's principal values are −69.6, 45.7, 99.3×10⁻⁶/K. Zero-point motion alone swells the static cell by 0.94% in volume. The heat capacity at constant pressure adds T·V·α·C·α, which is 0.0602 k per atom at 300 K.

| T (K) | γ = αBV/Cv | α along a (10⁻⁶/K) | along b | along c | α volume | Volume over the static one (%) | Cp (J/(K mol of atoms)) |
| --- | --- | --- | --- | --- | --- | --- | --- |
| 30 | 1.839 | −1.01 | 26.65 | 3.39 | 24.51 | 0.970 | 2.941 |
| 40 | 1.712 | −0.67 | 34.42 | 4.38 | 32.84 | 0.998 | 4.240 |
| 50 | 1.592 | −0.33 | 40.16 | 5.12 | 39.26 | 1.035 | 5.456 |
| 75 | 1.349 | 0.43 | 49.34 | 6.35 | 50.09 | 1.147 | 8.239 |
| 100 | 1.185 | 1.13 | 54.68 | 7.15 | 56.92 | 1.282 | 10.678 |
| 125 | 1.077 | 1.81 | 58.11 | 7.76 | 61.72 | 1.430 | 12.762 |
| 150 | 1.003 | 2.42 | 60.46 | 8.28 | 65.31 | 1.589 | 14.529 |
| 200 | 0.910 | 3.44 | 63.39 | 9.13 | 70.26 | 1.929 | 17.301 |
| 250 | 0.855 | 4.16 | 65.05 | 9.78 | 73.38 | 2.289 | 19.303 |
| 300 | 0.820 | 4.68 | 66.06 | 10.25 | 75.44 | 2.661 | 20.760 |
| 350 | 0.796 | 5.04 | 66.72 | 10.60 | 76.84 | 3.042 | 21.839 |

Under 30 K the mesh is too coarse for the few modes that count. By 400 K the strain from warming has passed 1.7% in the mean or 3% in one direction, and a theory of first order gives no value.

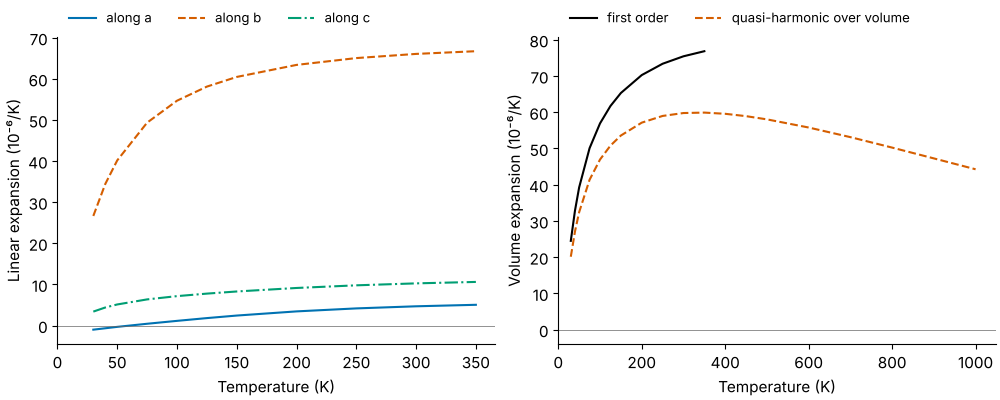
The coefficients of thermal expansion of S5, along the conventional cell's axes to first order (left) and of its volume (right). The first-order curves end before the strain from warming passes 1.7% in the mean or 3% in one direction. The quasi-harmonic curve ends where its least free energy leaves the volumes in the fit, or at 1,000 K.

#### The quasi-harmonic approximation over volume

At each of these volumes the cell's shape and the atoms were relaxed in the static potential, and the phonons were calculated again. Energies are in meV per atom, the static one being measured from the static minimum.

| Change (%) | Volume (Å³/atom) | Static energy | Static pressure (GPa) | Lowest mode (THz) | Mean (THz) | Phonons' free energy at 0 K | 300 K | 600 K | 900 K | In the fit |
| --- | --- | --- | --- | --- | --- | --- | --- | --- | --- | --- |
| −3.5 | 14.634 | 1.03 | 0.516 | 0.32i | 9.094 | 56.42 | 15.55 | −90.46 | −234.10 | no |
| −2.0 | 14.861 | 0.44 | 0.411 | 0.38i | 9.057 | 56.19 | 14.73 | −92.05 | −236.47 | no |
| −1.0 | 15.013 | 0.11 | 0.241 | 0.35i | 9.030 | 56.02 | 14.27 | −92.91 | −237.73 | yes |
| 0.0 | 15.165 | 0.00 | 0.000 | 0.36i | 8.996 | 55.81 | 13.71 | −93.98 | −239.32 | yes |
| 1.0 | 15.316 | 0.11 | −0.235 | 0.38i | 8.963 | 55.60 | 13.16 | −94.99 | −240.81 | yes |
| 2.0 | 15.468 | 0.45 | −0.467 | 0.38i | 8.930 | 55.40 | 12.55 | −96.13 | −242.51 | yes |
| 3.5 | 15.695 | 1.33 | −0.778 | 0.37i | 8.888 | 55.14 | 11.88 | −97.38 | −244.36 | yes |
| 5.0 | 15.923 | 2.63 | −1.041 | 0.38i | 8.850 | 54.90 | 11.13 | −98.82 | −246.48 | yes |
| 7.0 | 16.226 | 4.86 | −1.298 | 0.39i | 8.811 | 54.66 | 10.29 | −100.41 | −248.85 | yes |
| 9.5 | 16.605 | 8.11 | −1.445 | 0.40i | 8.787 | 54.51 | 9.77 | −101.40 | −250.31 | yes |

Modes that are imaginary or under 0.1 THz are left out of the sums, and take their entropy with them. So the fit uses the longest run of volumes round the static one in which a real lowest mode keeps a third of its frequency, the share that is left out changes by under 0.05%, the cell relaxed, and the results lie on smooth curves.

The static energy is fitted by a third-order Birch–Murnaghan curve, which gives the calculated pressures within 0.07 GPa, and the phonons' free energy by a parabola, which misses it at 300 K by at most 0.119 meV per atom. Their sum F is least at the equilibrium volume. There B = V·∂²F/∂V², α = (∂s/∂V)/B with s the entropy, and Cp = Cv + T·V·B·α².

| T (K) | Volume (Å³/atom) | B (GPa) | α volume (10⁻⁶/K) | The same to first order | Cp (J/(K mol of atoms)) |
| --- | --- | --- | --- | --- | --- |
| 0 | 15.2975 | 27.3 | 0.0 | 0.0 | 0.000 |
| 50 | 15.3091 | 27.1 | 32.4 | 39.3 | 5.498 |
| 75 | 15.3234 | 27.0 | 41.4 | 50.1 | 8.264 |
| 100 | 15.3405 | 26.8 | 47.0 | 56.9 | 10.684 |
| 125 | 15.3592 | 26.7 | 50.8 | 61.7 | 12.748 |
| 150 | 15.3795 | 26.5 | 53.6 | 65.3 | 14.494 |
| 200 | 15.4221 | 26.3 | 57.1 | 70.3 | 17.219 |
| 250 | 15.4671 | 26.1 | 59.0 | 73.4 | 19.168 |
| 300 | 15.5133 | 25.9 | 59.8 | 75.4 | 20.567 |
| 350 | 15.5595 | 25.7 | 59.9 | 76.8 | 21.584 |
| 400 | 15.6060 | 25.6 | 59.6 | none | 22.336 |
| 450 | 15.6526 | 25.4 | 58.9 | none | 22.903 |
| 500 | 15.6984 | 25.4 | 58.0 | none | 23.338 |
| 600 | 15.7880 | 25.3 | 55.8 | none | 23.946 |
| 700 | 15.8743 | 25.4 | 53.1 | none | 24.334 |
| 800 | 15.9567 | 25.6 | 50.2 | none | 24.593 |
| 900 | 16.0344 | 25.9 | 47.3 | none | 24.768 |
| 1000 | 16.1080 | 26.3 | 44.3 | none | 24.889 |

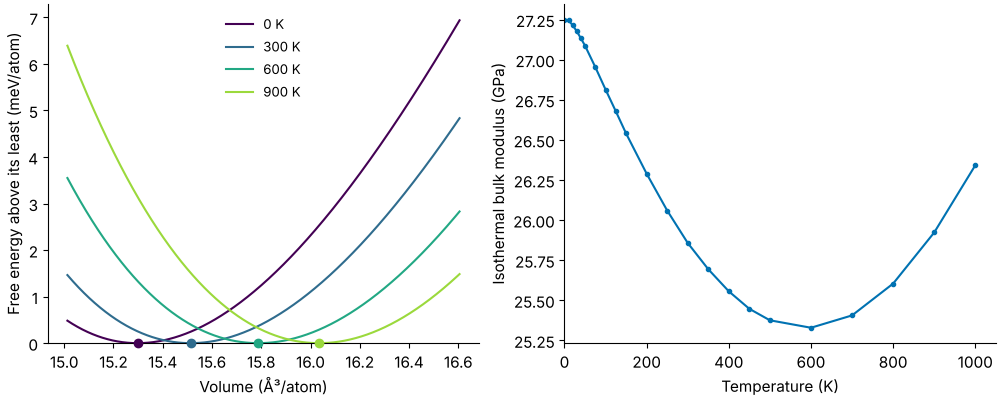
The fitted quasi-harmonic free energy of S5 against volume, each curve measured from its own lowest value, with a dot on each minimum that lies inside the range (left). The bulk modulus is the curvature at the minimum (right).

#### Error bars

The first-order calculation was repeated with a supercell of 1280 atoms, a mesh of 6×6×6 and strains of ±1.0%. Its lowest mode is 0.62i THz. At 300 K the two runs give the following.

| Run | α along a (10⁻⁶/K) | along b | along c | α volume | γ = αBV/Cv | Static B (GPa) | Cp (J/(K mol of atoms)) | Entropy (J/(K mol of atoms)) |
| --- | --- | --- | --- | --- | --- | --- | --- | --- |
| Main | 4.68 | 66.06 | 10.25 | 75.44 | 0.82 | 24.10 | 20.76 | 26.27 |
| Repeated | 6.15 | 67.99 | 16.02 | 73.27 | 0.80 | 24.08 | 20.66 | 26.25 |

The fit over volume was repeated without an outer volume.

| Fit | B (GPa) | α volume (10⁻⁶/K) |
| --- | --- | --- |
| All volumes | 25.86 | 59.78 |
| Without the smallest | 27.06 | 58.35 |
| Without the largest | 23.87 | 64.35 |

| Value | Source | Arithmetic | Change |
| --- | --- | --- | --- |
| Volume expansion, first order (10⁻⁶/K) | supercell, mesh and strain | 73.27 − 75.44 | −2.17 |
| Volume expansion, first order (10⁻⁶/K) | the two theories | 59.78 − 75.44 | −15.66 |
| Volume expansion, quasi-harmonic over volume (10⁻⁶/K) | the two theories | 75.44 − 59.78 | 15.66 |
| Volume expansion, quasi-harmonic over volume (10⁻⁶/K) | the fit's range | 64.35 − 59.78 | 4.57 |
| Grüneisen parameter, αBV/Cv | supercell, mesh and strain | 0.80 − 0.82 | −0.02 |
| Grüneisen parameter, αBV/Cv | the two theories | −15.66 × 0.0109, which is BV/Cv in 10⁶ K | −0.17 |
| Cp (J/(K mol of atoms)) | supercell, mesh and strain | 20.66 − 20.76 | −0.10 |
| Cp (J/(K mol of atoms)) | the expansion's bar | 2 × 15.81/214.57 × 0.50, which is Cp − Cv; 214.57 is the sum of the principal expansions without their signs | 0.07 |
| Vibrational entropy (J/(K mol of atoms)) | supercell, mesh and strain | 26.25 − 26.27 | −0.02 |
| Static bulk modulus (GPa) | supercell, mesh and strain | 24.08 − 24.10 | −0.02 |
| Bulk modulus, quasi-harmonic over volume (GPa) | the fit's range | 23.87 − 25.86 | −1.99 |

A value's bar is the root of the sum of the squares of its changes, and at least one in the last place that is printed.

### The polymorph's values

| At 300 K | Value | Error bar | The bar covers |
| --- | --- | --- | --- |
| Volume expansion, first order (10⁻⁶/K) | 75.4 | ±15.8 | supercell, mesh and strain; the two theories |
| Volume expansion, quasi-harmonic over volume (10⁻⁶/K) | 59.8 | ±16.3 | the two theories; the fit's range |
| Grüneisen parameter, αBV/Cv | 0.82 | ±0.17 | supercell, mesh and strain; the two theories |
| Cp (J/(K mol of atoms)) | 20.76 | ±0.12 | supercell, mesh and strain; the expansion's bar |
| Vibrational entropy (J/(K mol of atoms)) | 26.27 | ±0.02 | supercell, mesh and strain |
| Static bulk modulus (GPa) | 24.1 | ±0.1 | supercell, mesh and strain |
| Bulk modulus, quasi-harmonic over volume (GPa) | 25.9 | ±2.0 | the fit's range |
| Cp (J/(g K)) | 0.476 | ±0.003 | supercell, mesh and strain; the expansion's bar |
| Debye temperature of the hot limit, from the mean square frequency (K) | 679 | not calculated | nothing |

The linear expansion of S5 at 300 K, to first order and in 10⁻⁶/K, is:

| Run | Along a | Along b | Along c | Least principal value | Middle | Greatest |
| --- | --- | --- | --- | --- | --- | --- |
| Main | 4.7 | 66.1 | 10.3 | −69.6 | 45.7 | 99.3 |
| Repeated with other settings | 6.2 | 68.0 | 16.0 | −54.0 | 33.3 | 93.9 |

As a test, six supercells were drawn from the harmonic phonons' own distribution of displacements, with zero-point motion. This is the rms force that the harmonic constants miss in them, as a share of the whole, at the first of 100, 300 and 600 K where it passes 40%. The test's supercell is smaller than the phonons', and has harmonic constants of its own. A large share need not shift an element's mean frequency much.

| T (K) | All atoms of S5 | F | Ge | Sb | Bi |
| --- | --- | --- | --- | --- | --- |
| 300 | 43% | 48% | 31% | 36% | 39% |

No bar covers anharmonicity beyond the quasi-harmonic level or the functional's error. With the force constants interpolated between the supercell's own wave vectors, S5 has imaginary modes down to 0.46i THz, which are left out of any sum that meets them. At q = (0, 1/4, 0) in the conventional cell's reciprocal axes, interpolation gives 0.46i THz, and a supercell that holds that wave vector gives 0.21 THz. So that mode is an artefact of the interpolation. False softness tends to overstate the atoms' thermal motion, and makes other values that hang on the lowest modes less sure. In S5 43% of the rms force at 300 K isn't harmonic, so its values at that temperature and above are rough. No separate long-range electric term is added to the phonons, so the splitting of longitudinal from transverse optical modes is missing at Γ and rough near it. Values above room temperature assume that the phase survives.

The route over volume fits a parabola to the phonons' free energy and entropy. On the same volumes, other polynomials give:

| T (K) | Fit | Volume expansion (10⁻⁶/K) | Bulk modulus (GPa) |
| --- | --- | --- | --- |
| 300 | Parabola, as above | 59.8 | 25.9 |
| 300 | Cubic | 67.9 | 23.5 |
| 300 | Quartic | 65.7 | 23.1 |

So these quasi-harmonic values hang on the fit's order, which no bar covers. The higher orders also follow the noise more, so they don't replace the parabola's.

## Thermal conductivity of the lattice of polymorph S5

The phonons here are calculated in the learned interatomic potential that was used for the structure search.

Phonons carry heat in two ways. Each mode travels as a particle until it is scattered, which gives κ = Σ c·v·v·τ/V from its heat capacity c, group velocity v and lifetime τ. Where branches lie closer together than their widths, heat also passes between them like a wave. That second part, the coherence, comes from the terms of the Green–Kubo formula that join two different branches at one wave vector, each weighted by a Lorentzian of their difference in frequency with the sum of their widths. It is negligible in simple crystals, but its share grows with temperature, and it can dominate in large or soft cells. Both need the modes' widths, and so the cubic part of the energy.

### Polymorph S5

The structure (40 atoms in the primitive cell) is at rest in the potential, and its harmonic constants come from a supercell of 3120 atoms.

#### How anharmonic it is

Six supercells were drawn at each temperature from the harmonic phonons' own distribution of displacements, with zero-point motion and without modes under 0.3 THz. The measure is the rms of the force that the harmonic constants miss, over the rms of the whole force. The test's supercell is smaller than the phonons', and has harmonic constants of its own. Perturbation theory is taken here to be rough where that passes 0.4.

| T (K) | All atoms | F | Ge | Sb | Bi |
| --- | --- | --- | --- | --- | --- |
| 100 | 0.240 | 0.250 | 0.221 | 0.230 | 0.253 |
| 300 | 0.430 | 0.480 | 0.310 | 0.356 | 0.392 |
| 600 | 0.575 | 0.638 | 0.423 | 0.441 | 0.539 |

#### Third-order force constants

Each atom of the primitive cell was moved by ±0.03 Å along each axis, together with each atom within 5.47 Å of it, in a supercell of 160 atoms. That took 67,104 supercells. From the force F on a third atom, Φ = −[F(+,+) − F(+,−) − F(−,+) + F(−,−)]/(4h²), where h is the step. The constants were kept for the 42,400 ordered sets of three atoms, the first in the primitive cell, that all lie within that range of one another. They should not depend on the order of the three, and averaging over the orders changed them by 0.31%. They should also sum to zero over any one atom, since moving the whole crystal costs nothing. The cut-off breaks that rule slightly, and restoring it changed them by 0.82%.

#### Widths

A mode decays into two others, or merges with one, at a rate given by the golden rule, and its width is that rate over 2π. The sum runs over a mesh of 150 wave vectors, of which 76 are distinct, with tetrahedra for the conservation of energy. Natural isotopes add a width that doesn't depend on temperature. Widths here are full widths in THz, and a lifetime is τ = 1/(2π × width). These are the optical modes at Γ. The rule fails for a mode that is wider than its frequency, and overstates the isotopes' width in a flat branch. No separate long-range electric term is added to the phonons, so the splitting of longitudinal from transverse optical modes is missing at Γ and rough near it.

| Mode | THz | Width at 100 K | 300 K | 600 K | From isotopes | Lifetime at 300 K (ps) |
| --- | --- | --- | --- | --- | --- | --- |
| 4 | 0.80 | 0.0810 | 0.2563 | 0.5158 | 0.0000 | 0.621 |
| 5 | 1.09 | 0.0702 | 0.2218 | 0.4462 | 0.0000 | 0.718 |
| 6 | 1.30 | 0.0892 | 0.2815 | 0.5664 | 0.0001 | 0.565 |
| 7 | 1.32 | 0.0582 | 0.1838 | 0.3701 | 0.0001 | 0.865 |
| 8 | 1.37 | 0.0975 | 0.3036 | 0.6104 | 0.0002 | 0.524 |
| 9 | 1.46 | 0.0817 | 0.2557 | 0.5142 | 0.0000 | 0.622 |
| 10 | 1.60 | 0.0482 | 0.1549 | 0.3126 | 0.0000 | 1.03 |
| 11 | 1.73 | 0.0565 | 0.1821 | 0.3681 | 0.0000 | 0.874 |
| 12 | 1.81 | 0.0987 | 0.3104 | 0.6251 | 0.0001 | 0.513 |
| 13 | 1.90 | 0.1125 | 0.3475 | 0.6979 | 0.0000 | 0.458 |
| 14 | 1.95 | 0.1216 | 0.3783 | 0.7604 | 0.0000 | 0.421 |
| 15 | 2.00 | 0.1084 | 0.3401 | 0.6846 | 0.0000 | 0.468 |
| 16 | 2.08 | 0.1193 | 0.3769 | 0.7603 | 0.0000 | 0.422 |
| 17 | 2.22 | 0.0824 | 0.2597 | 0.5235 | 0.0000 | 0.613 |
| 18 | 2.25 | 0.0814 | 0.2608 | 0.5271 | 0.0000 | 0.610 |
| 19 | 2.40 | 0.0766 | 0.2442 | 0.4934 | 0.0001 | 0.652 |
| 20 | 2.42 | 0.1012 | 0.3202 | 0.6453 | 0.0000 | 0.497 |
| 21 | 2.56 | 0.1365 | 0.4248 | 0.8551 | 0.0000 | 0.375 |
| 22 | 2.70 | 0.0898 | 0.2894 | 0.5861 | 0.0001 | 0.550 |
| 23 | 2.76 | 0.1169 | 0.3708 | 0.7482 | 0.0000 | 0.429 |
| 24 | 2.85 | 0.1042 | 0.3372 | 0.6829 | 0.0000 | 0.472 |
| 25 | 2.95 | 0.0957 | 0.3036 | 0.6136 | 0.0001 | 0.524 |
| 26 | 3.05 | 0.1147 | 0.3634 | 0.7341 | 0.0000 | 0.438 |
| 27 | 3.13 | 0.1156 | 0.3664 | 0.7407 | 0.0001 | 0.434 |
| 28 | 3.19 | 0.0934 | 0.3033 | 0.6145 | 0.0001 | 0.525 |
| 29 | 3.29 | 0.0937 | 0.2992 | 0.6060 | 0.0001 | 0.532 |
| 30 | 3.43 | 0.1242 | 0.3924 | 0.7926 | 0.0000 | 0.406 |
| 31 | 3.55 | 0.1027 | 0.3332 | 0.6776 | 0.0004 | 0.477 |
| 32 | 3.78 | 0.1094 | 0.3492 | 0.7059 | 0.0002 | 0.456 |
| 33 | 3.92 | 0.1123 | 0.3561 | 0.7206 | 0.0000 | 0.447 |
| 34 | 4.12 | 0.1790 | 0.5796 | 1.1773 | 0.0001 | 0.275 |
| 35 | 4.22 | 0.1298 | 0.4048 | 0.8180 | 0.0000 | 0.393 |
| 36 | 4.25 | 0.1259 | 0.4103 | 0.8339 | 0.0002 | 0.388 |
| 37 | 4.42 | 0.0955 | 0.3101 | 0.6314 | 0.0003 | 0.513 |
| 38 | 4.51 | 0.1060 | 0.3540 | 0.7277 | 0.0002 | 0.449 |
| 39 | 4.73 | 0.0975 | 0.3286 | 0.6747 | 0.0000 | 0.484 |
| 40 | 4.88 | 0.0951 | 0.3057 | 0.6194 | 0.0001 | 0.520 |
| 41 | 5.07 | 0.0631 | 0.2022 | 0.4098 | 0.0000 | 0.787 |
| 42 | 5.12 | 0.0833 | 0.2602 | 0.5257 | 0.0000 | 0.612 |
| 43 | 5.36 | 0.1019 | 0.3224 | 0.6531 | 0.0000 | 0.494 |
| 44 | 5.59 | 0.0895 | 0.2890 | 0.5878 | 0.0000 | 0.551 |
| 45 | 5.63 | 0.0623 | 0.1957 | 0.3964 | 0.0000 | 0.813 |
| 46 | 5.92 | 0.0701 | 0.2255 | 0.4585 | 0.0000 | 0.706 |
| 47 | 5.95 | 0.0856 | 0.2725 | 0.5529 | 0.0000 | 0.584 |
| 48 | 6.05 | 0.1183 | 0.3717 | 0.7526 | 0.0000 | 0.428 |
| 49 | 6.11 | 0.1035 | 0.3238 | 0.6556 | 0.0000 | 0.491 |
| 50 | 6.16 | 0.1007 | 0.3177 | 0.6443 | 0.0000 | 0.501 |
| 51 | 6.20 | 0.0801 | 0.2637 | 0.5381 | 0.0000 | 0.603 |
| 52 | 6.50 | 0.1167 | 0.4259 | 0.8818 | 0.0015 | 0.372 |
| 53 | 6.76 | 0.0920 | 0.2995 | 0.6103 | 0.0001 | 0.531 |
| 54 | 6.99 | 0.1063 | 0.3416 | 0.6954 | 0.0003 | 0.466 |
| 55 | 7.06 | 0.1146 | 0.3974 | 0.8211 | 0.0000 | 0.401 |
| 56 | 7.26 | 0.0896 | 0.2957 | 0.6041 | 0.0000 | 0.538 |
| 57 | 7.62 | 0.1147 | 0.3537 | 0.7174 | 0.0000 | 0.450 |
| 58 | 7.86 | 0.0757 | 0.2071 | 0.4119 | 0.0001 | 0.768 |
| 59 | 7.97 | 0.0572 | 0.1639 | 0.3277 | 0.0002 | 0.970 |
| 60 | 8.01 | 0.0489 | 0.1506 | 0.3063 | 0.0004 | 1.05 |
| 61 | 8.10 | 0.0776 | 0.2179 | 0.4358 | 0.0002 | 0.730 |
| 62 | 8.19 | 0.1001 | 0.2902 | 0.5834 | 0.0000 | 0.548 |
| 63 | 8.22 | 0.0453 | 0.1313 | 0.2650 | 0.0007 | 1.21 |
| 64 | 8.31 | 0.0723 | 0.2026 | 0.4058 | 0.0005 | 0.783 |
| 65 | 8.36 | 0.0537 | 0.1582 | 0.3193 | 0.0004 | 1.00 |
| 66 | 8.44 | 0.0738 | 0.2069 | 0.4136 | 0.0001 | 0.769 |
| 67 | 8.56 | 0.0769 | 0.2203 | 0.4410 | 0.0004 | 0.721 |
| 68 | 8.60 | 0.1192 | 0.3267 | 0.6500 | 0.0000 | 0.487 |
| 69 | 8.74 | 0.0717 | 0.2065 | 0.4151 | 0.0003 | 0.770 |
| 70 | 8.83 | 0.0580 | 0.1633 | 0.3272 | 0.0000 | 0.974 |
| 71 | 8.97 | 0.0680 | 0.1908 | 0.3824 | 0.0001 | 0.834 |
| 72 | 9.16 | 0.0804 | 0.2236 | 0.4470 | 0.0005 | 0.710 |
| 73 | 9.20 | 0.0695 | 0.2012 | 0.4054 | 0.0002 | 0.790 |
| 74 | 9.26 | 0.0929 | 0.2543 | 0.5075 | 0.0001 | 0.626 |
| 75 | 9.45 | 0.0867 | 0.2442 | 0.4921 | 0.0005 | 0.650 |
| 76 | 9.57 | 0.0642 | 0.2070 | 0.4267 | 0.0004 | 0.767 |
| 77 | 9.64 | 0.0883 | 0.2591 | 0.5250 | 0.0007 | 0.612 |
| 78 | 9.66 | 0.0733 | 0.2119 | 0.4286 | 0.0010 | 0.747 |
| 79 | 9.84 | 0.0864 | 0.2507 | 0.5057 | 0.0017 | 0.631 |
| 80 | 9.99 | 0.0887 | 0.2884 | 0.5921 | 0.0249 | 0.508 |
| 81 | 10.05 | 0.1091 | 0.3058 | 0.6135 | 0.0010 | 0.519 |
| 82 | 10.41 | 0.1306 | 0.4086 | 0.8317 | 0.0078 | 0.382 |
| 83 | 10.62 | 0.1652 | 0.4379 | 0.8699 | 0.0008 | 0.363 |
| 84 | 10.88 | 0.2719 | 0.7061 | 1.4024 | 0.0469 | 0.211 |
| 85 | 11.00 | 0.1888 | 0.4672 | 0.9189 | 0.0103 | 0.333 |
| 86 | 11.16 | 0.1337 | 0.3638 | 0.7254 | 0.0000 | 0.437 |
| 87 | 11.37 | 0.1210 | 0.3225 | 0.6419 | 0.0048 | 0.486 |
| 88 | 11.67 | 0.1402 | 0.3688 | 0.7338 | 0.0033 | 0.428 |
| 89 | 12.70 | 0.2486 | 0.6428 | 1.2731 | 0.0002 | 0.248 |
| 90 | 12.92 | 0.2925 | 0.7323 | 1.4443 | 0.0003 | 0.217 |
| 91 | 13.91 | 0.2301 | 0.5868 | 1.1613 | 0.0001 | 0.271 |
| 92 | 14.17 | 0.2310 | 0.6184 | 1.2321 | 0.0008 | 0.257 |
| 93 | 14.37 | 0.1510 | 0.4664 | 0.9584 | 0.0002 | 0.341 |
| 94 | 14.55 | 0.2064 | 0.5340 | 1.0619 | 0.0004 | 0.298 |
| 95 | 14.98 | 0.1691 | 0.4298 | 0.8478 | 0.0000 | 0.370 |
| 96 | 15.57 | 0.2018 | 0.5101 | 1.0093 | 0.0044 | 0.309 |
| 97 | 15.72 | 0.2076 | 0.5292 | 1.0483 | 0.0073 | 0.297 |
| 98 | 15.85 | 0.1677 | 0.4362 | 0.8662 | 0.0008 | 0.364 |
| 99 | 15.96 | 0.1486 | 0.3958 | 0.7888 | 0.0020 | 0.400 |
| 100 | 16.14 | 0.1923 | 0.4692 | 0.9171 | 0.0035 | 0.337 |
| 101 | 16.59 | 0.1107 | 0.3196 | 0.6430 | 0.0008 | 0.497 |
| 102 | 16.95 | 0.1598 | 0.3903 | 0.7618 | 0.0001 | 0.408 |
| 103 | 17.13 | 0.1827 | 0.4526 | 0.8876 | 0.0001 | 0.352 |
| 104 | 18.03 | 0.2020 | 0.4473 | 0.8547 | 0.0005 | 0.355 |
| 105 | 18.17 | 0.1509 | 0.3460 | 0.6660 | 0.0003 | 0.460 |
| 106 | 18.44 | 0.2071 | 0.4643 | 0.8892 | 0.0310 | 0.321 |
| 107 | 18.83 | 0.2121 | 0.4431 | 0.8365 | 0.0001 | 0.359 |
| 108 | 18.91 | 0.2575 | 0.4929 | 0.9142 | 0.0033 | 0.321 |
| 109 | 19.38 | 0.1374 | 0.2852 | 0.5377 | 0.0003 | 0.557 |
| 110 | 19.50 | 0.1652 | 0.3334 | 0.6241 | 0.0000 | 0.477 |
| 111 | 19.64 | 0.0886 | 0.1936 | 0.3681 | 0.0000 | 0.822 |
| 112 | 20.30 | 0.0304 | 0.0775 | 0.1523 | 0.0000 | 2.05 |
| 113 | 20.94 | 0.1658 | 0.3458 | 0.6509 | 0.0052 | 0.454 |
| 114 | 21.23 | 0.0730 | 0.1607 | 0.3052 | 0.0173 | 0.894 |
| 115 | 21.28 | 0.0253 | 0.0510 | 0.0950 | 0.0000 | 3.12 |
| 116 | 21.54 | 0.0484 | 0.0969 | 0.1799 | 0.0000 | 1.64 |
| 117 | 21.64 | 0.0274 | 0.0553 | 0.1031 | 0.0009 | 2.83 |
| 118 | 22.05 | 0.0301 | 0.0564 | 0.1035 | 0.0141 | 2.25 |
| 119 | 22.29 | 0.0285 | 0.0638 | 0.1211 | 0.0000 | 2.50 |
| 120 | 23.59 | 0.0698 | 0.1055 | 0.1826 | 0.0000 | 1.51 |

Over the whole mesh at 300 K, with the branches numbered by frequency and the means weighted by heat capacity:

| Branch | Mean THz | Heat capacity (kJ/(m³ K)) | Mean speed (km/s) | Mean width (THz) | Particle conductivity (mW/(m K)) |
| --- | --- | --- | --- | --- | --- |
| 1 | 0.59 | 22.0 | 1.341 | 0.1431 | 53.3 |
| 2 | 0.76 | 22.3 | 0.835 | 0.1580 | 16.0 |
| 3 | 0.91 | 22.6 | 0.729 | 0.1803 | 7.5 |
| 4 | 1.04 | 22.7 | 0.710 | 0.2108 | 4.6 |
| 5 | 1.18 | 22.7 | 0.485 | 0.2118 | 2.1 |
| 6 | 1.27 | 22.7 | 0.412 | 0.2345 | 1.3 |
| 7 | 1.35 | 22.7 | 0.400 | 0.2370 | 1.1 |
| 8 | 1.45 | 22.7 | 0.425 | 0.2409 | 1.1 |
| 9 | 1.55 | 22.6 | 0.455 | 0.2282 | 1.4 |
| 10 | 1.64 | 22.6 | 0.389 | 0.2321 | 1.0 |
| 11 | 1.73 | 22.6 | 0.396 | 0.2382 | 1.0 |
| 12 | 1.80 | 22.6 | 0.340 | 0.2691 | 0.7 |
| 13 | 1.88 | 22.6 | 0.416 | 0.2734 | 1.0 |
| 14 | 1.97 | 22.6 | 0.447 | 0.3034 | 1.0 |
| 15 | 2.06 | 22.6 | 0.421 | 0.3069 | 0.9 |
| 16 | 2.15 | 22.5 | 0.411 | 0.3078 | 0.8 |
| 17 | 2.26 | 22.5 | 0.342 | 0.2997 | 0.6 |
| 18 | 2.34 | 22.5 | 0.286 | 0.3001 | 0.4 |
| 19 | 2.43 | 22.5 | 0.297 | 0.3334 | 0.4 |
| 20 | 2.51 | 22.5 | 0.323 | 0.3381 | 0.5 |
| 21 | 2.59 | 22.4 | 0.308 | 0.3407 | 0.4 |
| 22 | 2.73 | 22.4 | 0.249 | 0.3024 | 0.3 |
| 23 | 2.82 | 22.4 | 0.331 | 0.3323 | 0.5 |
| 24 | 2.93 | 22.3 | 0.373 | 0.3565 | 0.5 |
| 25 | 3.04 | 22.3 | 0.354 | 0.3485 | 0.5 |
| 26 | 3.14 | 22.3 | 0.345 | 0.3602 | 0.5 |
| 27 | 3.24 | 22.3 | 0.324 | 0.3203 | 0.5 |
| 28 | 3.33 | 22.2 | 0.367 | 0.3333 | 0.6 |
| 29 | 3.43 | 22.2 | 0.439 | 0.3295 | 0.8 |
| 30 | 3.54 | 22.2 | 0.379 | 0.3563 | 0.6 |
| 31 | 3.66 | 22.1 | 0.313 | 0.3521 | 0.4 |
| 32 | 3.82 | 22.1 | 0.382 | 0.3646 | 0.6 |
| 33 | 3.99 | 22.0 | 0.234 | 0.4167 | 0.2 |
| 34 | 4.09 | 22.0 | 0.300 | 0.4344 | 0.3 |
| 35 | 4.23 | 21.9 | 0.326 | 0.3959 | 0.4 |
| 36 | 4.33 | 21.9 | 0.259 | 0.3928 | 0.3 |
| 37 | 4.47 | 21.8 | 0.351 | 0.3625 | 0.5 |
| 38 | 4.68 | 21.7 | 0.207 | 0.3049 | 0.3 |
| 39 | 4.88 | 21.6 | 0.381 | 0.3396 | 0.6 |
| 40 | 5.00 | 21.6 | 0.302 | 0.2755 | 0.5 |
| 41 | 5.13 | 21.5 | 0.278 | 0.2524 | 0.5 |
| 42 | 5.21 | 21.5 | 0.263 | 0.2626 | 0.4 |
| 43 | 5.39 | 21.4 | 0.351 | 0.3547 | 0.5 |
| 44 | 5.59 | 21.3 | 0.189 | 0.2439 | 0.2 |
| 45 | 5.71 | 21.2 | 0.171 | 0.2209 | 0.2 |
| 46 | 5.87 | 21.2 | 0.176 | 0.2450 | 0.2 |
| 47 | 5.94 | 21.1 | 0.158 | 0.2679 | 0.1 |
| 48 | 6.02 | 21.1 | 0.168 | 0.3235 | 0.1 |
| 49 | 6.11 | 21.0 | 0.179 | 0.3193 | 0.1 |
| 50 | 6.19 | 21.0 | 0.152 | 0.3305 | 0.1 |
| 51 | 6.28 | 20.9 | 0.163 | 0.2865 | 0.1 |
| 52 | 6.50 | 20.8 | 0.191 | 0.4862 | 0.1 |
| 53 | 6.74 | 20.7 | 0.206 | 0.2992 | 0.2 |
| 54 | 6.90 | 20.6 | 0.401 | 0.3164 | 0.7 |
| 55 | 7.23 | 20.4 | 0.299 | 0.3370 | 0.4 |
| 56 | 7.35 | 20.3 | 0.233 | 0.3176 | 0.2 |
| 57 | 7.71 | 20.1 | 0.186 | 0.3434 | 0.1 |
| 58 | 7.91 | 20.0 | 0.119 | 0.2176 | 0.1 |
| 59 | 7.98 | 19.9 | 0.111 | 0.1944 | 0.1 |
| 60 | 8.03 | 19.9 | 0.104 | 0.1921 | 0.1 |
| 61 | 8.09 | 19.8 | 0.111 | 0.2331 | 0.1 |
| 62 | 8.15 | 19.8 | 0.122 | 0.2176 | 0.1 |
| 63 | 8.23 | 19.7 | 0.184 | 0.1667 | 0.3 |
| 64 | 8.30 | 19.7 | 0.172 | 0.1890 | 0.2 |
| 65 | 8.38 | 19.6 | 0.188 | 0.1856 | 0.2 |
| 66 | 8.49 | 19.6 | 0.229 | 0.1988 | 0.4 |
| 67 | 8.57 | 19.5 | 0.133 | 0.2374 | 0.1 |
| 68 | 8.65 | 19.5 | 0.208 | 0.2308 | 0.3 |
| 69 | 8.80 | 19.3 | 0.305 | 0.2016 | 0.6 |
| 70 | 8.91 | 19.3 | 0.212 | 0.2026 | 0.3 |
| 71 | 9.01 | 19.2 | 0.232 | 0.2173 | 0.4 |
| 72 | 9.11 | 19.1 | 0.171 | 0.2275 | 0.2 |
| 73 | 9.17 | 19.1 | 0.166 | 0.2233 | 0.1 |
| 74 | 9.29 | 19.0 | 0.155 | 0.2333 | 0.1 |
| 75 | 9.40 | 18.9 | 0.230 | 0.2569 | 0.2 |
| 76 | 9.53 | 18.8 | 0.264 | 0.2273 | 0.4 |
| 77 | 9.65 | 18.7 | 0.224 | 0.2308 | 0.3 |
| 78 | 9.75 | 18.7 | 0.243 | 0.2380 | 0.3 |
| 79 | 9.88 | 18.6 | 0.254 | 0.2795 | 0.3 |
| 80 | 10.00 | 18.5 | 0.310 | 0.2902 | 0.4 |
| 81 | 10.19 | 18.3 | 0.257 | 0.3420 | 0.2 |
| 82 | 10.49 | 18.1 | 0.503 | 0.4465 | 0.8 |
| 83 | 10.71 | 17.9 | 0.343 | 0.5240 | 0.3 |
| 84 | 10.86 | 17.8 | 0.214 | 0.5974 | 0.1 |
| 85 | 11.00 | 17.7 | 0.287 | 0.4951 | 0.2 |
| 86 | 11.29 | 17.5 | 0.427 | 0.4000 | 0.6 |
| 87 | 11.51 | 17.3 | 0.448 | 0.3949 | 0.7 |
| 88 | 11.74 | 17.1 | 0.982 | 0.4105 | 3.0 |
| 89 | 12.64 | 16.4 | 0.421 | 0.6172 | 0.3 |
| 90 | 12.82 | 16.2 | 0.516 | 0.7187 | 0.4 |
| 91 | 13.84 | 15.4 | 0.617 | 0.6195 | 0.6 |
| 92 | 14.17 | 15.1 | 0.330 | 0.5820 | 0.2 |
| 93 | 14.31 | 15.0 | 0.315 | 0.5467 | 0.2 |
| 94 | 14.47 | 14.8 | 0.283 | 0.4778 | 0.2 |
| 95 | 15.05 | 14.3 | 0.311 | 0.4316 | 0.2 |
| 96 | 15.57 | 13.9 | 0.205 | 0.4636 | 0.1 |
| 97 | 15.74 | 13.8 | 0.251 | 0.4599 | 0.1 |
| 98 | 15.98 | 13.6 | 0.291 | 0.5150 | 0.2 |
| 99 | 16.24 | 13.3 | 0.583 | 0.4536 | 0.7 |
| 100 | 16.43 | 13.2 | 0.407 | 0.3748 | 0.5 |
| 101 | 16.64 | 13.0 | 0.377 | 0.3609 | 0.4 |
| 102 | 17.02 | 12.7 | 0.501 | 0.3579 | 0.7 |
| 103 | 17.60 | 12.2 | 1.006 | 0.5062 | 1.9 |
| 104 | 18.04 | 11.9 | 1.025 | 0.4733 | 1.7 |
| 105 | 18.39 | 11.6 | 0.564 | 0.4541 | 0.5 |
| 106 | 18.63 | 11.4 | 0.625 | 0.4240 | 0.7 |
| 107 | 18.92 | 11.2 | 0.327 | 0.4973 | 0.2 |
| 108 | 19.09 | 11.0 | 0.481 | 0.3828 | 0.5 |
| 109 | 19.41 | 10.8 | 0.392 | 0.3185 | 0.3 |
| 110 | 19.57 | 10.7 | 0.317 | 0.2971 | 0.2 |
| 111 | 19.85 | 10.4 | 0.548 | 0.3020 | 0.7 |
| 112 | 20.34 | 10.1 | 0.109 | 0.0657 | 0.1 |
| 113 | 21.03 | 9.6 | 0.416 | 0.3256 | 0.4 |
| 114 | 21.20 | 9.4 | 0.290 | 0.1046 | 0.6 |
| 115 | 21.37 | 9.3 | 0.239 | 0.0913 | 0.4 |
| 116 | 21.58 | 9.2 | 0.176 | 0.0983 | 0.2 |
| 117 | 21.73 | 9.1 | 0.349 | 0.0885 | 1.0 |
| 118 | 22.07 | 8.8 | 0.275 | 0.0789 | 0.7 |
| 119 | 22.43 | 8.6 | 0.385 | 0.0707 | 1.3 |
| 120 | 23.64 | 7.8 | 0.187 | 0.4015 | 0.1 |

The heat capacity comes to 2.22 MJ/(m³ K), and the last column to 0.138 W/(m K). The mean mode moves at 0.34 km/s and has a width of 0.31 THz, against a mean spacing between branches of 23.75/120 = 0.20 THz. Weighted by the particle conductivity, the median speed is 1.57 km/s, the median lifetime 1.1 ps and the median mean free path 1.7 nm.

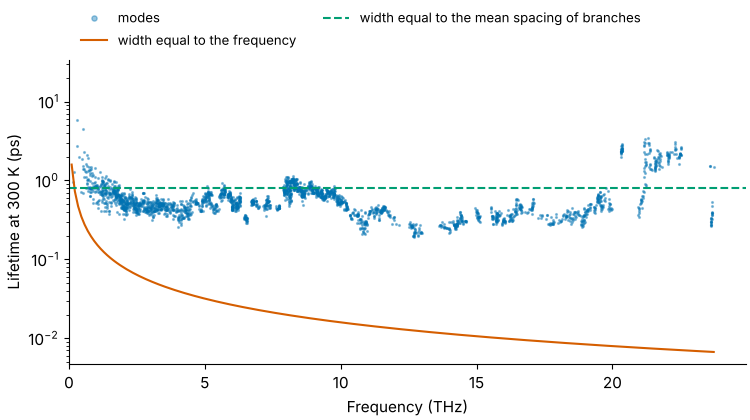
The lifetimes at 300 K of 2,500 modes of S5, picked at random from the mesh's distinct wave vectors. Modes below the dashed line overlap their neighbours, as do some above it where branches crowd. Below the solid line a mode would hardly oscillate, and 1 of those drawn lies there.

#### The conductivity

Conductivities are in W/(m K). x, y and z are the Cartesian axes in which the conventional cell's unit vectors are a = (1.000, 0.001, 0.000), b = (0.248, 0.969, 0.000), c = (0.421, −0.058, 0.905).

| T (K) | xx | yy | zz | yz | xz | xy | Mean as particles | Mean between branches | Mean in total | Width ÷ frequency, capped at 100%, mean by heat capacity |
| --- | --- | --- | --- | --- | --- | --- | --- | --- | --- | --- |
| 50 | 0.711 | 0.551 | 1.049 | 0.069 | −0.106 | 0.034 | 0.693 | 0.078 | 0.770 | 2.0% |
| 100 | 0.518 | 0.384 | 0.640 | 0.024 | −0.045 | 0.015 | 0.342 | 0.172 | 0.514 | 3.3% |
| 150 | 0.504 | 0.371 | 0.571 | 0.013 | −0.027 | 0.007 | 0.239 | 0.243 | 0.482 | 4.3% |
| 200 | 0.520 | 0.385 | 0.558 | 0.006 | −0.017 | 0.002 | 0.190 | 0.298 | 0.488 | 5.3% |
| 300 | 0.560 | 0.423 | 0.568 | 0.000 | −0.008 | −0.006 | 0.138 | 0.379 | 0.517 | 7.3% |
| 400 | 0.591 | 0.456 | 0.585 | −0.003 | −0.004 | −0.010 | 0.109 | 0.435 | 0.544 | 9.3% |
| 500 | 0.614 | 0.482 | 0.602 | −0.004 | −0.003 | −0.012 | 0.090 | 0.476 | 0.566 | 11.3% |
| 600 | 0.634 | 0.506 | 0.618 | −0.005 | −0.002 | −0.013 | 0.076 | 0.509 | 0.586 | 13.3% |
| 750 | 0.659 | 0.538 | 0.641 | −0.005 | −0.002 | −0.014 | 0.062 | 0.550 | 0.612 | 16.5% |
| 900 | 0.681 | 0.567 | 0.663 | −0.005 | −0.003 | −0.014 | 0.052 | 0.585 | 0.637 | 19.6% |

At 300 K the principal values are 0.423, 0.555 and 0.573, and the terms between branches give 73% of the mean. From 300 to 600 K the mean goes as T to the power 0.18, where particles with a classical heat capacity would give −1. The value at 50 K hangs on few modes, and is the least sure.

With the heat capacity C, the mean conductivity gives the diffusivity κ/C, which sets how fast a change of temperature spreads, and the effusivity √(κC), which sets how much heat a surface takes up.

| T (K) | κ (W/(m K)) | C (MJ/(m³ K)) | Diffusivity (mm²/s) | Effusivity (W √s/(m² K)) |
| --- | --- | --- | --- | --- |
| 100 | 0.514 | 1.16 | 0.444 | 770 |
| 300 | 0.517 | 2.22 | 0.233 | 1070 |
| 600 | 0.586 | 2.57 | 0.228 | 1230 |

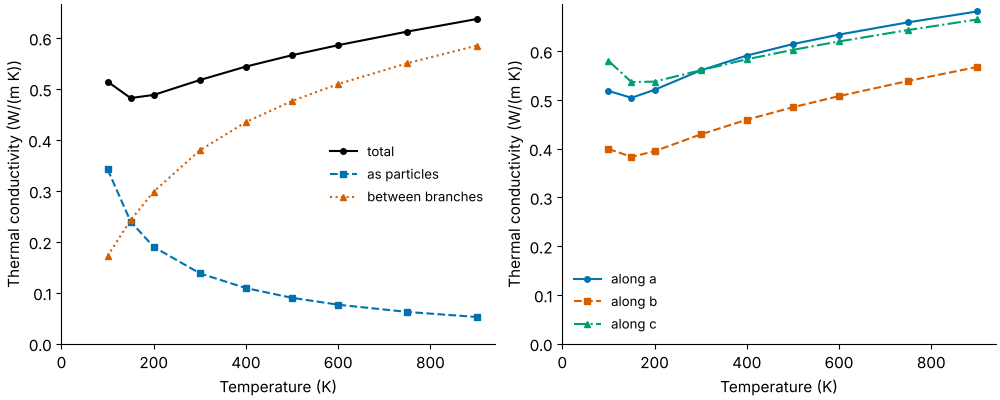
The lattice's thermal conductivity of S5, from the first run (on a mesh, with Lorentzian lines), as the mean over directions with its two parts (left), and in total along the conventional cell's axes (right).

#### Which phonons carry it

| Frequency (THz) | Particle conductivity at 300 K (mW/(m K)) |
| --- | --- |
| 0.00 to 1.19 | 83.2 |
| 1.19 to 2.37 | 12.6 |
| 2.37 to 3.56 | 5.9 |
| 3.56 to 4.75 | 3.1 |
| 4.75 to 5.94 | 3.0 |
| 5.94 to 7.12 | 1.6 |
| 7.12 to 8.31 | 1.4 |
| 8.31 to 9.50 | 3.1 |
| 9.50 to 10.68 | 2.7 |
| 10.68 to 11.87 | 3.4 |
| 11.87 to 13.06 | 2.3 |
| 13.06 to 14.24 | 0.8 |
| 14.24 to 15.43 | 0.6 |
| 15.43 to 16.62 | 1.7 |
| 16.62 to 17.81 | 3.0 |
| 17.81 to 18.99 | 3.0 |
| 18.99 to 20.18 | 1.8 |
| 20.18 to 21.37 | 1.2 |
| 21.37 to 22.55 | 3.4 |
| 22.55 to 23.74 | 0.1 |

| Mean free path up to (nm) | Share of the particle conductivity |
| --- | --- |
| 0.060 | 0.3% |
| 0.12 | 2.9% |
| 0.24 | 14.9% |
| 0.48 | 30.8% |
| 0.96 | 43.5% |
| 1.9 | 50.9% |
| 3.9 | 58.3% |
| 7.7 | 64.6% |
| 15 | 85.1% |

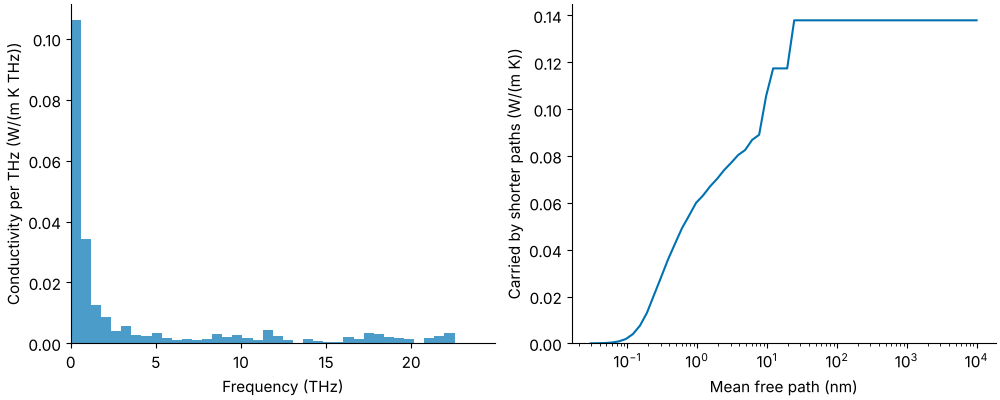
Which phonons of S5 carry the particle part of the conductivity at 300 K, by frequency (left) and accumulated over mean free path (right). Half of it comes from under 0.7 THz, and half from paths shorter than 1.7 nm.

Walls a distance L apart add a rate of about v/L to each mode. This is the mean conductivity with them, taking the terms between branches as unchanged, beside that of an isotopically pure crystal.

| T (K) | Large crystal | L = 10 nm | L = 30 nm | L = 100 nm | L = 1,000 nm | No isotopes |
| --- | --- | --- | --- | --- | --- | --- |
| 100 | 0.514 | 0.340 | 0.400 | 0.457 | 0.506 | 0.514 |
| 300 | 0.517 | 0.481 | 0.498 | 0.510 | 0.516 | 0.518 |
| 600 | 0.586 | 0.573 | 0.580 | 0.584 | 0.586 | 0.586 |

#### Convergence

At 300 K, as means over directions in W/(m K):

| Run | Wave vectors | Range of the constants (Å) | As particles | Between branches | Total |
| --- | --- | --- | --- | --- | --- |
| Main | 150 | 5.47 | 0.138 | 0.379 | 0.517 |
| Coarser mesh | 36 | 5.47 | 0.080 | 0.361 | 0.442 |
| Coarser mesh and shorter range | 36 | 4.48 | 0.081 | 0.359 | 0.440 |

The runs' differences give an error bar on the mean at 300 K. Where the finer mesh gives more, what a mesh misses is taken to go as its spacing.

| Source | Arithmetic | Change (W/(m K)) |
| --- | --- | --- |
| Mesh, carried on to an endless one | (0.517 − 0.442)/(∛(150/36) − 1) | 0.123 |
| Range of the constants | 0.440 − 0.442 | −0.002 |

The root of the sum of their squares is 0.123 W/(m K).

A finite mesh misses the longest sound waves, and relaxation times treat collisions that keep the crystal momentum as if they resisted the flow. Both tend to make the value too low, and leaving out four-phonon scattering and defects makes it too high.

### The polymorph's values

At 300 K the mean is 0.52 ± 0.12 W/(m K). That bar is the mean's alone, and covers the mesh and the range of the third-order constants, but those constants weren't tested against DFT for S5. It doesn't cover the harmonic supercell's size, four-phonon scattering, the shift of frequencies with temperature or defects, which may matter more.

At 300 K S5 conducts 0.560, 0.429 and 0.560 W/(m K) along its conventional axes a, b and c. Half of its particle part comes from mean free paths under 1.7 nm, and grains of 30 nm would bring the mean down to 0.498 W/(m K).

The formula for the coherence counts beating within one layer, chain or molecular unit as flow, even where no force joins that unit to the next. So it can overstate the conductivity across weak bonds, and with it the mean, which the bar doesn't cover. In S5 a coarser mesh changes the value at 300 K by −15%, so it isn't converged to better than that. With the force constants interpolated between the supercell's own wave vectors, S5 has imaginary modes down to 0.46i THz, which are left out of any sum that meets them. At q = (0, 1/4, 0) in the conventional cell's reciprocal axes, interpolation gives 0.46i THz, and a supercell that holds that wave vector gives 0.21 THz. So that mode is an artefact of the interpolation. False softness tends to overstate the atoms' thermal motion, and makes other values that hang on the lowest modes less sure. In S5 43% of the rms force at 300 K isn't harmonic, so its values at that temperature and above are rough. No separate long-range electric term is added to the phonons, so the splitting of longitudinal from transverse optical modes is missing at Γ and rough near it. The values are for a perfect crystal, and assume that the phase survives at each temperature.

The terms between branches here have Lorentzian lines, which overstate the pairs of modes that lie far apart in frequency. A rough test took the modes as damped oscillators instead, with 16 wave vectors, a small supercell and the widths found before. At 300 K it lowers the mean conductivity of S5 by 13%, or 15% in the worst direction. So the values with Lorentzians are probably too high by about that much, which their bars don't cover.

## Inelastic neutron scattering of polymorph S5

The phonons here are calculated in the learned interatomic potential that was used for the structure search.

A neutron that creates a phonon loses that phonon's energy, so the scattering at each momentum transfer Q maps the spectrum. For one mode of angular frequency ω and eigenvector e, the strength is |Σ b·exp(−Q·U·Q/2)·(Q·e)/√m|²·(n + 1)·ħ/(2ω). Σ runs over the primitive cell's N atoms, b is the natural element's coherent scattering length in pymatgen's table, U the atom's mean square displacement, m its mass and n the mode's occupation. The dynamical matrix is taken at Q with the atoms' positions in its phases, so e already holds the phase factor through which the atoms interfere. S(Q, E) is the sum of the strengths in an energy bin, averaged over the directions of Q, and divided by N and by the bin's width. Modes under 0.1 THz are left out.

### Polymorph S5

The phonons are the learned potential's, from a supercell of 3120 atoms. In each of 40 shells of Q, 0.25 1/Å thick, 100 vectors were drawn at random. The table gives S(Q, E) in thousandths of fm² per meV and atom, averaged over ranges of Q in 1/Å. Empty rows are skipped. Below the optical modes the scattering comes from few of the vectors, and is the least sure. Warming fills the low modes, but its thermal factor also weakens every one-phonon line, so the warm spectrum can lie under the cold one at high energies.

| Energy (meV) | 20 K, Q 0 to 2 | 20 K, Q 2 to 4 | 20 K, Q 4 to 6 | 20 K, Q 6 to 8 | 20 K, Q 8 to 10 | 300 K, Q 2 to 10 |
| --- | --- | --- | --- | --- | --- | --- |
| 0.0 to 2.6 | 3.1 | 43.6 | 72.3 | 118.9 | 203.5 | 436.8 |
| 2.6 to 5.1 | 7.0 | 84.3 | 215.5 | 356.7 | 454.8 | 554.1 |
| 5.1 to 7.7 | 6.9 | 77.5 | 198.3 | 324.9 | 417.9 | 366.1 |
| 7.7 to 10.2 | 4.3 | 55.8 | 139.0 | 223.9 | 289.3 | 202.6 |
| 10.2 to 12.8 | 3.3 | 40.6 | 100.4 | 158.3 | 214.9 | 126.7 |
| 12.8 to 15.3 | 3.0 | 32.6 | 81.7 | 133.6 | 183.0 | 97.1 |
| 15.3 to 17.9 | 2.1 | 24.2 | 57.0 | 94.9 | 133.4 | 61.5 |
| 17.9 to 20.4 | 1.4 | 16.6 | 40.3 | 65.9 | 91.2 | 41.3 |
| 20.4 to 23.0 | 1.6 | 18.9 | 43.8 | 74.1 | 104.9 | 37.1 |
| 23.0 to 25.5 | 2.5 | 24.0 | 60.5 | 100.4 | 133.2 | 41.0 |
| 25.5 to 28.1 | 1.5 | 13.2 | 33.5 | 56.4 | 76.9 | 24.5 |
| 28.1 to 30.6 | 1.3 | 9.5 | 22.9 | 40.1 | 53.8 | 18.6 |
| 30.6 to 33.2 | 1.5 | 9.6 | 23.5 | 40.9 | 53.1 | 14.4 |
| 33.2 to 35.8 | 4.3 | 21.3 | 50.5 | 88.1 | 120.4 | 28.0 |
| 35.8 to 38.3 | 2.9 | 12.7 | 31.8 | 56.2 | 78.5 | 18.2 |
| 38.3 to 40.9 | 2.8 | 11.7 | 29.6 | 54.5 | 73.4 | 19.7 |
| 40.9 to 43.4 | 1.3 | 6.0 | 15.6 | 29.0 | 40.9 | 12.4 |
| 43.4 to 46.0 | 1.3 | 6.9 | 16.8 | 32.9 | 44.4 | 13.9 |
| 46.0 to 48.5 | 0.8 | 4.8 | 12.5 | 24.4 | 34.7 | 10.4 |
| 48.5 to 51.1 | 0.1 | 0.8 | 1.7 | 3.4 | 5.0 | 1.5 |
| 51.1 to 53.6 | 0.5 | 3.6 | 9.7 | 17.0 | 23.7 | 8.0 |
| 53.6 to 56.2 | 0.0 | 0.1 | 0.3 | 0.8 | 1.3 | 0.4 |
| 56.2 to 58.7 | 0.5 | 2.8 | 7.7 | 13.4 | 19.3 | 5.8 |
| 58.7 to 61.3 | 0.5 | 3.9 | 9.8 | 16.7 | 25.3 | 7.3 |
| 61.3 to 63.8 | 0.2 | 1.7 | 4.6 | 6.5 | 10.2 | 2.6 |
| 63.8 to 66.4 | 0.6 | 4.5 | 11.9 | 20.1 | 30.2 | 8.0 |
| 66.4 to 69.0 | 0.6 | 3.9 | 10.0 | 17.0 | 26.3 | 6.8 |
| 69.0 to 71.5 | 0.3 | 1.7 | 4.5 | 7.2 | 11.1 | 2.7 |
| 71.5 to 74.1 | 0.3 | 1.6 | 4.0 | 6.8 | 10.4 | 2.7 |
| 74.1 to 76.6 | 0.5 | 2.4 | 5.9 | 10.5 | 16.2 | 3.9 |
| 76.6 to 79.2 | 0.9 | 2.9 | 8.3 | 13.9 | 22.3 | 5.5 |
| 79.2 to 81.7 | 0.8 | 2.7 | 6.7 | 12.5 | 18.2 | 4.2 |
| 81.7 to 84.3 | 0.5 | 1.8 | 4.9 | 8.8 | 12.6 | 2.3 |
| 84.3 to 86.8 | 0.1 | 0.4 | 0.9 | 1.7 | 2.2 | 0.4 |
| 86.8 to 89.4 | 0.7 | 3.6 | 8.8 | 14.9 | 22.7 | 4.2 |
| 89.4 to 91.9 | 0.4 | 2.1 | 5.2 | 8.7 | 13.3 | 2.6 |
| 91.9 to 94.5 | 0.2 | 0.9 | 2.2 | 3.7 | 5.2 | 0.8 |
| 97.1 to 99.6 | 0.2 | 1.1 | 2.2 | 4.5 | 6.2 | 1.6 |

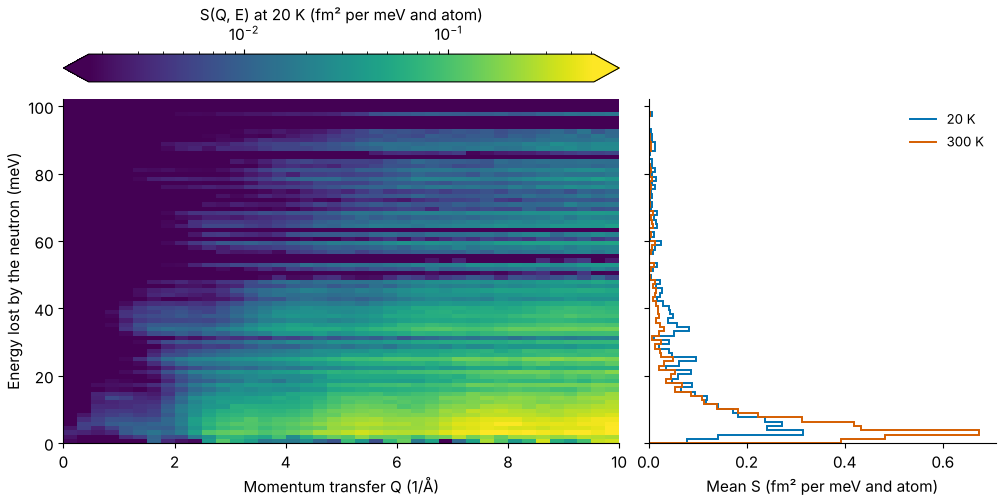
The coherent one-phonon scattering by a powder of S5 at 20 K (left, on a logarithmic scale), and its mean over Q from 2 to 10 1/Å at two temperatures (right). The speckle comes from sampling 100 vectors in each shell of Q.

These are the peaks of the mean spectrum at 20 K. A peak is a bin, 1.28 meV wide, that stands over three combined standard errors above the dip between it and any higher one. The search starts after the first bin that lies wholly above 0.1 THz, and at most the ten highest are listed.

| Energy (meV) | THz | S (fm² per meV and atom) | Standard error of S over ten batches of directions |
| --- | --- | --- | --- |
| 3.2 | 0.77 | 0.3144 | ±0.0066 |
| 5.7 | 1.39 | 0.2714 | ±0.0046 |
| 17.2 | 4.17 | 0.0894 | ±0.0010 |
| 21.1 | 5.09 | 0.0862 | ±0.0016 |
| 24.9 | 6.02 | 0.0976 | ±0.0011 |
| 30.0 | 7.26 | 0.0416 | ±0.0007 |
| 33.8 | 8.18 | 0.0816 | ±0.0009 |
| 37.7 | 9.11 | 0.0504 | ±0.0005 |
| 45.3 | 10.96 | 0.0278 | ±0.0004 |
| 59.4 | 14.36 | 0.0246 | ±0.0003 |

### Limits

As a test, six supercells were drawn from the harmonic phonons' own distribution of displacements, with zero-point motion. This is the rms force that the harmonic constants miss in them, as a share of the whole, at the first of 100, 300 and 600 K where it passes 40%. The test's supercell is smaller than the phonons', and has harmonic constants of its own. A large share need not shift an element's mean frequency much.

| T (K) | All atoms of S5 | F | Ge | Sb | Bi |
| --- | --- | --- | --- | --- | --- |
| 300 | 43% | 48% | 31% | 36% | 39% |

The bars cover the sampling alone. Incoherent scattering, absorption, scattering by several phonons and the modes' widths are left out, as is which Q and E an instrument can reach. With the force constants interpolated between the supercell's own wave vectors, S5 has imaginary modes down to 0.46i THz, which are left out of any sum that meets them. At q = (0, 1/4, 0) in the conventional cell's reciprocal axes, interpolation gives 0.46i THz, and a supercell that holds that wave vector gives 0.21 THz. So that mode is an artefact of the interpolation. False softness tends to overstate the atoms' thermal motion, and makes other values that hang on the lowest modes less sure. In S5 43% of the rms force at 300 K isn't harmonic, so its values at that temperature and above are rough. No separate long-range electric term is added to the phonons, so the splitting of longitudinal from transverse optical modes is missing at Γ and rough near it.

## Powder patterns and thermal motion of polymorph S5

DFT here is VASP in r²SCAN+rVV10.

The phonons here are calculated in the learned interatomic potential that was used for the structure search.

A powder pattern is how a laboratory would recognise the phase. The lines' places follow from the cell by Bragg's law, λ = 2d sin θ, and their strengths from the structure factor F = Σ f·exp(−2π² g·U·g)·exp(2πi g·r), summed over the atoms. Here g is the reciprocal vector of length 1/d, r an atom's place, U its tensor of mean square displacements, and f its scattering strength. For X-rays f starts at the atomic number and falls with sin θ/λ, and for neutrons it's a fixed length, which doesn't grow with the atomic number. Both come from standard tables for neutral, natural atoms. The wavelength is set to λ = 1.5406 Å (copper Kα₁) throughout.

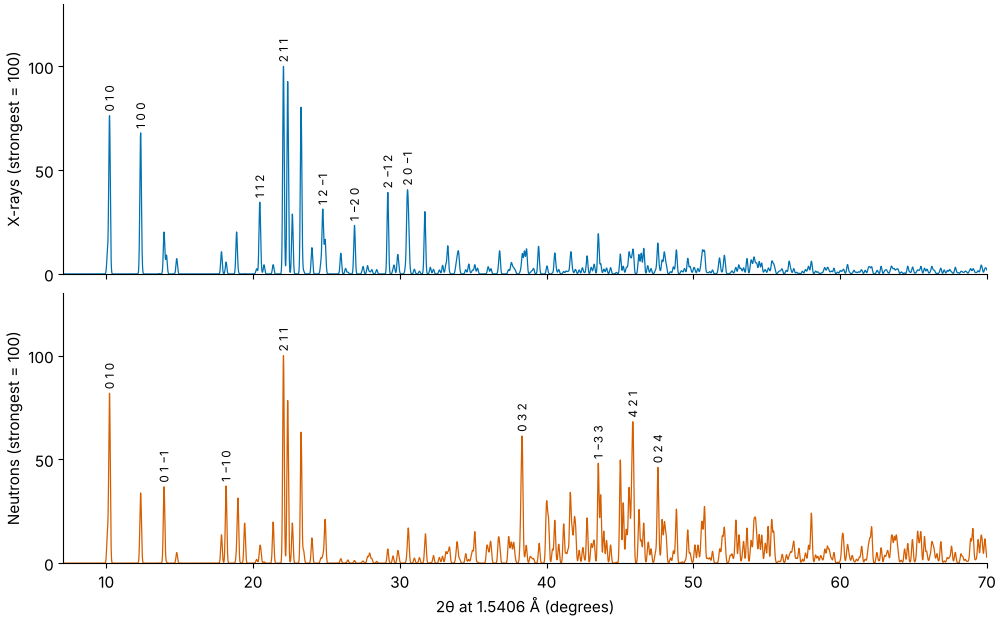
The calculated powder pattern of S5, for X-rays (top) and neutrons (bottom). Lines are given a full width of 0.12°, and some strong peaks are labelled, in the conventional cell of S5, by the reflection that adds the most at their top.

### Polymorph S5

DFT's static cell, in P1, has a = 8.153, b = 8.844 and c = 9.562 Å, with α = 87.5°, β = 64.9° and γ = 76.0°. The thermal strain comes from the learned potential's phonons in twelve strained cells. To first order it is the elastic compliance times Σ E·γ/V, where E is a mode's energy with its zero-point part, γ its Grüneisen tensor and V the volume. At 300 K that gives 0.25%, 2.15% and 0.42% along a, b and c. The cell then has a = 8.174, b = 9.034 and c = 9.603 Å, with α = 86.4°, β = 66.1° and γ = 73.5°, which is 2.6% larger in volume. The fractional coordinates are left as DFT's.

#### Thermal motion

An atom of mass m has U = Σ E·e·e*/(m·ω²), averaged over the mesh's wave vectors and summed over the branches, where E is a mode's energy with its zero-point part and e the atom's part of its eigenvector. These come from the learned potential's harmonic phonons, on a mesh of 8×8×6. A finite mesh misses a little of the longest waves' motion. At 300 K the distinct sites have the following, in Å², with B = 8π²U for the mean.

| Element and Wyckoff letter | x | y | z | Least U | Middle | Greatest | Mean U | B |
| --- | --- | --- | --- | --- | --- | --- | --- | --- |
| F a | 0.9727 | 0.3664 | 0.1327 | 0.0213 | 0.0768 | 0.0964 | 0.0648 | 5.12 |
| F a | 0.0468 | 0.8954 | 0.0997 | 0.0135 | 0.0178 | 0.0377 | 0.0230 | 1.82 |
| F a | 0.3708 | 0.1088 | 0.8840 | 0.0172 | 0.0559 | 0.0569 | 0.0433 | 3.42 |
| F a | 0.3468 | 0.6914 | 0.0396 | 0.0120 | 0.0168 | 0.0513 | 0.0267 | 2.11 |
| F a | 0.9814 | 0.6688 | 0.5198 | 0.0148 | 0.0191 | 0.0449 | 0.0263 | 2.08 |
| F a | 0.1827 | 0.8647 | 0.3396 | 0.0115 | 0.0241 | 0.0420 | 0.0259 | 2.04 |
| F a | 0.2380 | 0.7807 | 0.8162 | 0.0125 | 0.0206 | 0.0519 | 0.0283 | 2.24 |
| F a | 0.5169 | 0.7003 | 0.2406 | 0.0108 | 0.0133 | 0.0298 | 0.0180 | 1.42 |
| F a | 0.8001 | 0.4294 | 0.5859 | 0.0152 | 0.0187 | 0.0369 | 0.0236 | 1.86 |
| F a | 0.6360 | 0.9188 | 0.2921 | 0.0121 | 0.0157 | 0.0336 | 0.0205 | 1.62 |
| F a | 0.9182 | 0.5451 | 0.7765 | 0.0124 | 0.0229 | 0.0506 | 0.0286 | 2.26 |
| F a | 0.5149 | 0.2885 | 0.6402 | 0.0162 | 0.0344 | 0.0366 | 0.0291 | 2.29 |
| F a | 0.8863 | 0.1548 | 0.9986 | 0.0138 | 0.0261 | 0.1546 | 0.0648 | 5.12 |
| F a | 0.6901 | 0.4592 | 0.0505 | 0.0122 | 0.0198 | 0.0772 | 0.0364 | 2.87 |
| F a | 0.4611 | 0.9466 | 0.1256 | 0.0099 | 0.0160 | 0.0245 | 0.0168 | 1.33 |
| F a | 0.9195 | 0.7203 | 0.9922 | 0.0131 | 0.0270 | 0.0835 | 0.0412 | 3.25 |
| F a | 0.2467 | 0.5148 | 0.9044 | 0.0148 | 0.0477 | 0.0559 | 0.0395 | 3.12 |
| F a | 0.5355 | 0.2438 | 0.2226 | 0.0244 | 0.0419 | 0.1160 | 0.0608 | 4.80 |
| F a | 0.8533 | 0.0836 | 0.5763 | 0.0185 | 0.0278 | 0.0415 | 0.0293 | 2.31 |
| F a | 0.8233 | 0.1389 | 0.3038 | 0.0136 | 0.0210 | 0.0474 | 0.0273 | 2.16 |
| F a | 0.7148 | 0.9368 | 0.8226 | 0.0129 | 0.0324 | 0.0411 | 0.0288 | 2.27 |
| F a | 0.6450 | 0.2566 | 0.8557 | 0.0181 | 0.0443 | 0.0702 | 0.0442 | 3.49 |
| F a | 0.2968 | 0.0831 | 0.4112 | 0.0116 | 0.0281 | 0.0597 | 0.0331 | 2.62 |
| F a | 0.6346 | 0.4342 | 0.3578 | 0.0144 | 0.0203 | 0.0791 | 0.0379 | 2.99 |
| F a | 0.0339 | 0.6415 | 0.1983 | 0.0138 | 0.0157 | 0.0392 | 0.0229 | 1.81 |
| F a | 0.5862 | 0.9749 | 0.6013 | 0.0161 | 0.0262 | 0.0319 | 0.0247 | 1.95 |
| F a | 0.1450 | 0.3891 | 0.3598 | 0.0141 | 0.0349 | 0.0817 | 0.0436 | 3.44 |
| F a | 0.7130 | 0.6836 | 0.4421 | 0.0108 | 0.0183 | 0.0264 | 0.0185 | 1.46 |
| F a | 0.3601 | 0.8083 | 0.5128 | 0.0105 | 0.0167 | 0.0280 | 0.0184 | 1.45 |
| F a | 0.0780 | 0.2631 | 0.6537 | 0.0135 | 0.0313 | 0.0591 | 0.0346 | 2.74 |
| F a | 0.5960 | 0.6889 | 0.7553 | 0.0126 | 0.0177 | 0.0372 | 0.0225 | 1.78 |
| F a | 0.2623 | 0.4942 | 0.5564 | 0.0127 | 0.0445 | 0.0622 | 0.0398 | 3.14 |
| Ge a | 0.3994 | 0.8983 | 0.3276 | 0.0089 | 0.0100 | 0.0128 | 0.0106 | 0.84 |
| Ge a | 0.1414 | 0.7010 | 0.0012 | 0.0085 | 0.0121 | 0.0291 | 0.0166 | 1.31 |
| Sb a | 0.0376 | 0.4524 | 0.5677 | 0.0097 | 0.0143 | 0.0178 | 0.0139 | 1.10 |
| Sb a | 0.7613 | 0.2946 | 0.1725 | 0.0102 | 0.0139 | 0.0268 | 0.0170 | 1.34 |
| Sb a | 0.6069 | 0.1181 | 0.7379 | 0.0115 | 0.0142 | 0.0280 | 0.0179 | 1.41 |
| Bi a | 0.4936 | 0.5926 | 0.6088 | 0.0107 | 0.0123 | 0.0147 | 0.0126 | 0.99 |
| Bi a | 0.8787 | 0.8664 | 0.3640 | 0.0095 | 0.0113 | 0.0129 | 0.0113 | 0.89 |
| Bi a | 0.6418 | 0.7158 | 0.9697 | 0.0099 | 0.0105 | 0.0145 | 0.0116 | 0.92 |

| T (K) | Mean U of F | Mean U of Ge | Mean U of Sb | Mean U of Bi |
| --- | --- | --- | --- | --- |
| 0 | 0.0052 | 0.0016 | 0.0016 | 0.0011 |
| 100 | 0.0123 | 0.0049 | 0.0057 | 0.0041 |
| 200 | 0.0223 | 0.0092 | 0.0109 | 0.0079 |
| 300 | 0.0326 | 0.0136 | 0.0163 | 0.0118 |
| 400 | 0.0431 | 0.0180 | 0.0216 | 0.0157 |
| 600 | 0.0642 | 0.0269 | 0.0324 | 0.0235 |
| 900 | 0.0960 | 0.0403 | 0.0485 | 0.0353 |

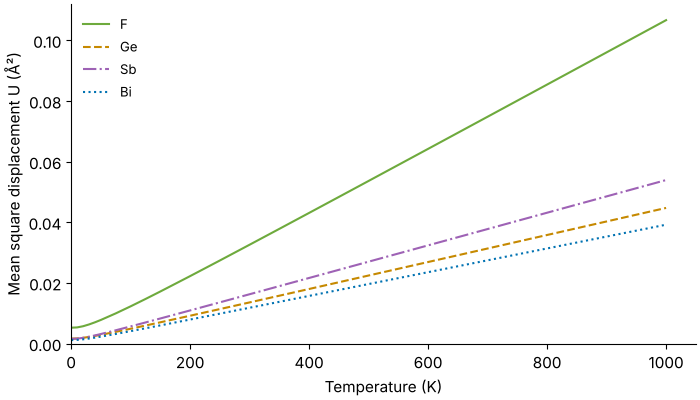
The harmonic mean square displacement along one direction in S5, averaged over directions and over each element's atoms. What remains at 0 K is zero-point motion.

#### The strongest X-ray line, worked through

For 2 1 1, d = 4.0234 Å, so 2θ = 22.08° and sin θ/λ = 0.1243 per Å. Each element's sum is over its atoms in the calculated cell of 40, and holds their phases and thermal factors.

| Element | f (electrons) | Sum, real part | Imaginary part |
| --- | --- | --- | --- |
| F | 7.96 | 3.923 | 0.346 |
| Ge | 28.56 | 1.955 | 0.060 |
| Sb | 45.71 | 2.654 | 0.903 |
| Bi | 76.53 | 2.322 | 0.649 |

Adding f times each sum gives |F| = 397.7 electrons. The line's strength is |F|² times the number of equivalent reflections, 2, times the Lorentz and polarisation factor (1 + cos²2θ)/(sin²θ·cos θ) = 51.7. Neutrons have the same form without the factor 1 + cos²2θ.

#### Lines

From 2θ = 3.1° to 70°, 410 distinct reflections reach 1% of the strongest for X-rays or for neutrons. These are the 150 strongest. Reflections that overlap are listed apart.

| h k l | d (Å) | 2θ (°) | Equivalents | X-ray F (electrons) | X-ray strength (strongest = 100) | Neutron F (fm) | Neutron strength (strongest = 100) |
| --- | --- | --- | --- | --- | --- | --- | --- |
| 0 0 1 | 8.7654 | 10.08 | 2 | 54.4 | 9.3 | 12.7 | 13.9 |
| 0 1 0 | 8.6463 | 10.22 | 2 | 158.1 | 76.2 | 31.3 | 81.6 |
| 1 0 0 | 7.1675 | 12.34 | 2 | 173.1 | 62.4 | 23.4 | 31.5 |
| 1 0 1 | 7.1412 | 12.38 | 2 | 63.0 | 8.2 | 7.8 | 3.5 |
| 0 1 −1 | 6.3476 | 13.94 | 2 | 111.3 | 20.1 | 28.6 | 36.8 |
| 1 1 1 | 6.2740 | 14.10 | 2 | 75.3 | 9.0 | 3.2 | 0.5 |
| 0 1 1 | 5.9799 | 14.80 | 2 | 71.7 | 7.4 | 11.3 | 5.1 |
| 1 −1 1 | 4.9649 | 17.85 | 2 | 104.5 | 10.7 | 22.2 | 13.7 |
| 1 −1 0 | 4.8797 | 18.17 | 2 | 78.0 | 5.8 | 37.3 | 37.2 |
| 1 0 −1 | 4.6957 | 18.88 | 2 | 151.6 | 20.1 | 12.6 | 3.9 |
| 1 0 2 | 4.6735 | 18.97 | 2 | 29.1 | 0.7 | 35.3 | 30.6 |
| 1 1 −1 | 4.5643 | 19.43 | 2 | 10.4 | 0.1 | 28.7 | 19.3 |
| 1 1 2 | 4.3375 | 20.46 | 2 | 211.5 | 33.1 | 16.3 | 5.7 |
| 1 2 1 | 4.1540 | 21.37 | 2 | 81.3 | 4.5 | 31.9 | 19.9 |
| 2 1 1 | 4.0234 | 22.08 | 2 | 397.7 | 100.0 | 73.9 | 100.0 |
| 0 2 −1 | 3.9723 | 22.36 | 2 | 388.4 | 92.9 | 66.3 | 78.4 |
| 1 −1 2 | 3.9173 | 22.68 | 2 | 214.4 | 27.5 | 28.5 | 14.1 |
| 0 1 2 | 3.8185 | 23.28 | 2 | 376.9 | 80.4 | 61.8 | 63.1 |
| 2 1 0 | 3.7030 | 24.01 | 2 | 154.7 | 12.7 | 27.9 | 12.1 |
| 1 2 −1 | 3.5944 | 24.75 | 2 | 243.7 | 29.6 | 12.9 | 2.4 |
| 2 0 2 | 3.5706 | 24.92 | 2 | 178.8 | 15.7 | 37.6 | 20.5 |
| 2 2 1 | 3.4266 | 25.98 | 2 | 149.1 | 10.0 | 12.7 | 2.2 |
| 1 −2 0 | 3.3099 | 26.92 | 2 | 237.0 | 23.4 | 10.0 | 1.3 |
| 2 −1 2 | 3.0574 | 29.19 | 2 | 321.3 | 36.2 | 24.9 | 6.6 |
| 0 2 2 | 2.9899 | 29.86 | 2 | 160.4 | 8.6 | 22.2 | 5.1 |
| 2 0 −1 | 2.9283 | 30.50 | 2 | 308.4 | 30.4 | 16.8 | 2.8 |
| 0 0 3 | 2.9218 | 30.57 | 2 | 176.2 | 9.9 | 31.5 | 9.8 |
| 1 3 1 | 2.9204 | 30.59 | 2 | 202.0 | 13.0 | 22.1 | 4.8 |
| 0 1 −3 | 2.8195 | 31.71 | 2 | 318.8 | 29.9 | 21.4 | 4.2 |
| 1 2 −2 | 2.8152 | 31.76 | 2 | 31.2 | 0.3 | 35.0 | 11.2 |
| 0 3 1 | 2.6907 | 33.27 | 2 | 225.2 | 13.4 | 23.9 | 4.8 |
| 3 1 2 | 2.6814 | 33.39 | 2 | 40.9 | 0.4 | 30.0 | 7.5 |
| 2 3 0 | 2.6415 | 33.91 | 2 | 161.5 | 6.6 | 34.3 | 9.5 |
| 2 2 3 | 2.6343 | 34.00 | 2 | 193.4 | 9.4 | 13.7 | 1.5 |
| 2 3 2 | 2.5537 | 35.11 | 2 | 137.3 | 4.4 | 44.6 | 15.1 |
| 1 −2 3 | 2.4972 | 35.93 | 2 | 27.0 | 0.2 | 32.1 | 7.5 |
| 2 −2 2 | 2.4825 | 36.15 | 2 | 30.4 | 0.2 | 28.3 | 5.8 |
| 1 −3 0 | 2.4447 | 36.73 | 2 | 97.0 | 2.0 | 30.0 | 6.3 |
| 2 −2 0 | 2.4399 | 36.81 | 2 | 221.9 | 10.5 | 30.7 | 6.5 |
| 2 1 −2 | 2.4020 | 37.41 | 2 | 96.5 | 1.9 | 38.8 | 10.2 |
| 3 0 3 | 2.3804 | 37.76 | 2 | 70.4 | 1.0 | 36.6 | 8.9 |
| 1 3 −2 | 2.3521 | 38.23 | 2 | 78.1 | 1.2 | 43.9 | 12.5 |
| 2 0 −2 | 2.3479 | 38.31 | 2 | 90.0 | 1.6 | 68.0 | 29.9 |
| 0 3 2 | 2.3447 | 38.36 | 2 | 210.3 | 8.6 | 76.7 | 38.0 |
| 2 0 4 | 2.3368 | 38.49 | 2 | 234.8 | 10.6 | 16.2 | 1.7 |
| 1 −3 2 | 2.3300 | 38.61 | 2 | 96.3 | 1.8 | 31.5 | 6.3 |
| 2 2 −2 | 2.2822 | 39.45 | 2 | 254.0 | 11.7 | 13.6 | 1.1 |
| 1 −1 4 | 2.2794 | 39.50 | 2 | 62.5 | 0.7 | 34.8 | 7.4 |
| 1 4 0 | 2.2538 | 39.97 | 2 | 17.5 | 0.1 | 50.0 | 15.0 |
| 2 3 3 | 2.2508 | 40.03 | 2 | 119.9 | 2.5 | 53.6 | 17.2 |
| 2 −2 3 | 2.2448 | 40.14 | 2 | 12.7 | 0.0 | 54.4 | 17.6 |
| 1 2 −3 | 2.2306 | 40.40 | 2 | 48.2 | 0.4 | 33.4 | 6.6 |
| −1 1 3 | 2.2224 | 40.56 | 2 | 236.3 | 9.6 | 58.8 | 20.2 |
| 1 3 3 | 2.2082 | 40.83 | 2 | 112.3 | 2.1 | 39.8 | 9.1 |
| 0 0 4 | 2.1914 | 41.16 | 2 | 79.1 | 1.0 | 46.4 | 12.2 |
| 2 −1 4 | 2.1899 | 41.19 | 2 | 27.2 | 0.1 | 36.1 | 7.4 |
| 3 1 −1 | 2.1762 | 41.46 | 2 | 85.6 | 1.2 | 33.0 | 6.1 |
| 3 −1 3 | 2.1688 | 41.61 | 2 | 99.0 | 1.6 | 35.2 | 6.9 |
| 2 2 4 | 2.1687 | 41.61 | 2 | 103.9 | 1.7 | 62.2 | 21.6 |
| 3 3 0 | 2.1658 | 41.67 | 2 | 229.6 | 8.5 | 40.3 | 9.0 |
| 0 4 0 | 2.1616 | 41.75 | 2 | 102.2 | 1.7 | 49.4 | 13.5 |
| 0 1 −4 | 2.1550 | 41.89 | 2 | 35.2 | 0.2 | 57.7 | 18.3 |
| −2 1 2 | 2.1505 | 41.98 | 2 | 14.9 | 0.0 | 44.4 | 10.8 |
| 2 4 0 | 2.1386 | 42.22 | 2 | 111.0 | 1.9 | 33.7 | 6.2 |
| 3 1 4 | 2.1263 | 42.48 | 2 | 66.7 | 0.7 | 34.5 | 6.4 |
| 1 2 4 | 2.1129 | 42.76 | 2 | 235.8 | 8.5 | 63.8 | 21.6 |
| 3 0 −1 | 2.0997 | 43.04 | 2 | 145.4 | 3.2 | 41.0 | 8.9 |
| 3 0 4 | 2.0898 | 43.26 | 2 | 145.3 | 3.1 | 33.3 | 5.8 |
| 1 −3 3 | 2.0776 | 43.53 | 2 | 327.3 | 15.7 | 96.4 | 47.9 |
| 0 4 1 | 2.0702 | 43.69 | 2 | 183.4 | 4.9 | 79.9 | 32.7 |
| 1 −2 4 | 2.0609 | 43.90 | 2 | 103.2 | 1.5 | 53.0 | 14.2 |
| 2 3 −2 | 2.0523 | 44.09 | 2 | 142.0 | 2.9 | 46.4 | 10.9 |
| 3 2 4 | 2.0406 | 44.36 | 2 | 128.0 | 2.3 | 35.7 | 6.4 |
| 4 2 2 | 2.0117 | 45.03 | 2 | 266.0 | 9.6 | 101.2 | 49.8 |
| 0 2 −4 | 2.0034 | 45.23 | 2 | 167.1 | 3.7 | 77.6 | 29.0 |
| 2 4 −1 | 1.9956 | 45.41 | 2 | 39.0 | 0.2 | 43.7 | 9.1 |
| 3 −2 2 | 1.9914 | 45.51 | 2 | 104.9 | 1.5 | 35.3 | 5.9 |
| 2 −3 0 | 1.9874 | 45.61 | 2 | 191.8 | 4.8 | 71.9 | 24.5 |
| 0 4 −2 | 1.9861 | 45.64 | 2 | 204.8 | 5.5 | 43.2 | 8.9 |
| 1 3 −3 | 1.9843 | 45.69 | 2 | 56.7 | 0.4 | 40.2 | 7.7 |
| 3 −2 1 | 1.9808 | 45.77 | 2 | 47.2 | 0.3 | 48.3 | 11.0 |
| 4 1 3 | 1.9780 | 45.84 | 2 | 213.6 | 5.9 | 92.4 | 40.2 |
| 4 2 1 | 1.9749 | 45.91 | 2 | 248.1 | 8.0 | 98.1 | 45.2 |
| 4 0 2 | 1.9591 | 46.31 | 2 | 206.8 | 5.4 | 60.5 | 17.0 |
| 1 4 −2 | 1.9533 | 46.45 | 2 | 275.2 | 9.6 | 47.0 | 10.2 |
| 1 −4 1 | 1.9464 | 46.63 | 2 | 277.3 | 9.6 | 56.8 | 14.8 |
| 2 3 4 | 1.9336 | 46.95 | 2 | 71.8 | 0.6 | 40.3 | 7.3 |
| −3 1 1 | 1.9272 | 47.12 | 2 | 144.0 | 2.5 | 38.9 | 6.8 |
| 4 0 3 | 1.9100 | 47.57 | 2 | 238.9 | 6.8 | 45.9 | 9.3 |
| 0 2 4 | 1.9092 | 47.59 | 2 | 254.5 | 7.7 | 90.3 | 36.0 |
| 2 4 3 | 1.8985 | 47.87 | 2 | 190.1 | 4.3 | 51.8 | 11.7 |
| 2 1 5 | 1.8984 | 47.88 | 2 | 106.2 | 1.3 | 35.6 | 5.5 |
| 2 −3 3 | 1.8935 | 48.01 | 2 | 246.4 | 7.1 | 43.5 | 8.2 |
| 3 4 0 | 1.8920 | 48.05 | 2 | 130.9 | 2.0 | 45.6 | 9.0 |
| 1 0 5 | 1.8882 | 48.15 | 2 | 145.1 | 2.5 | 44.8 | 8.7 |
| 3 3 4 | 1.8704 | 48.64 | 2 | 171.2 | 3.3 | 36.8 | 5.8 |
| 4 1 0 | 1.8627 | 48.85 | 2 | 263.4 | 7.8 | 70.1 | 20.8 |
| 3 2 −2 | 1.8357 | 49.62 | 2 | 213.2 | 4.9 | 49.0 | 9.9 |
| −1 4 1 | 1.8188 | 50.11 | 2 | 107.7 | 1.2 | 44.6 | 8.1 |
| 3 0 −2 | 1.8123 | 50.31 | 2 | 151.0 | 2.4 | 44.1 | 7.8 |
| 3 0 5 | 1.8033 | 50.57 | 2 | 140.9 | 2.1 | 51.6 | 10.6 |
| −2 1 3 | 1.8000 | 50.67 | 2 | 230.1 | 5.5 | 40.7 | 6.6 |
| 2 4 −2 | 1.7972 | 50.76 | 2 | 142.3 | 2.1 | 39.4 | 6.2 |
| 0 3 −4 | 1.7968 | 50.77 | 2 | 279.3 | 8.0 | 70.9 | 20.0 |
| 2 3 −3 | 1.7581 | 51.97 | 2 | 81.4 | 0.6 | 55.9 | 11.9 |
| 3 −2 4 | 1.7546 | 52.08 | 2 | 190.1 | 3.5 | 48.8 | 9.0 |
| 0 0 5 | 1.7531 | 52.13 | 2 | 248.2 | 6.0 | 48.1 | 8.8 |
| 0 5 0 | 1.7293 | 52.90 | 2 | 171.3 | 2.8 | 72.3 | 19.4 |
| 1 −2 5 | 1.7237 | 53.09 | 2 | 198.1 | 3.7 | 39.9 | 5.9 |
| 2 5 2 | 1.7225 | 53.13 | 2 | 75.3 | 0.5 | 46.4 | 7.9 |
| 4 4 2 | 1.7133 | 53.44 | 2 | 151.5 | 2.1 | 39.6 | 5.7 |
| 4 3 4 | 1.7071 | 53.65 | 2 | 180.9 | 3.0 | 47.5 | 8.2 |
| 3 −3 2 | 1.7066 | 53.66 | 2 | 223.9 | 4.6 | 49.8 | 9.0 |
| 0 1 5 | 1.6985 | 53.94 | 2 | 172.5 | 2.7 | 39.7 | 5.7 |
| 2 −2 5 | 1.6929 | 54.13 | 2 | 266.6 | 6.3 | 63.7 | 14.5 |
| 0 4 3 | 1.6902 | 54.23 | 2 | 167.1 | 2.5 | 50.7 | 9.1 |
| 1 5 2 | 1.6899 | 54.24 | 2 | 111.8 | 1.1 | 47.2 | 7.9 |
| 4 1 −1 | 1.6876 | 54.32 | 2 | 198.7 | 3.5 | 52.2 | 9.7 |
| 4 2 −1 | 1.6829 | 54.48 | 2 | 89.5 | 0.7 | 42.4 | 6.4 |
| 1 3 −4 | 1.6825 | 54.49 | 2 | 242.8 | 5.2 | 44.5 | 7.0 |
| 0 5 1 | 1.6777 | 54.66 | 2 | 233.0 | 4.7 | 61.1 | 13.1 |
| 3 4 4 | 1.6706 | 54.92 | 2 | 136.4 | 1.6 | 50.2 | 8.8 |
| −1 4 2 | 1.6655 | 55.10 | 2 | 83.2 | 0.6 | 58.5 | 11.9 |
| 4 4 3 | 1.6654 | 55.10 | 2 | 143.2 | 1.8 | 40.3 | 5.6 |
| 0 2 −5 | 1.6594 | 55.32 | 2 | 41.4 | 0.1 | 49.1 | 8.3 |
| −1 2 4 | 1.6584 | 55.35 | 2 | 101.7 | 0.9 | 42.9 | 6.4 |
| 2 −4 0 | 1.6549 | 55.48 | 2 | 198.3 | 3.3 | 59.7 | 12.2 |
| 4 3 −1 | 1.6185 | 56.84 | 2 | 170.9 | 2.3 | 43.2 | 6.2 |
| 2 −4 3 | 1.6092 | 57.20 | 2 | 66.4 | 0.3 | 46.7 | 7.1 |
| 4 −2 1 | 1.5880 | 58.04 | 2 | 149.1 | 1.7 | 69.4 | 15.4 |
| 3 0 −3 | 1.5652 | 58.96 | 2 | 129.4 | 1.2 | 42.1 | 5.5 |
| 5 3 1 | 1.5374 | 60.14 | 2 | 103.5 | 0.8 | 53.2 | 8.6 |
| 1 −1 6 | 1.5360 | 60.20 | 2 | 75.6 | 0.4 | 44.9 | 6.1 |
| 1 1 6 | 1.5349 | 60.24 | 2 | 164.2 | 1.9 | 44.5 | 6.0 |
| 0 4 4 | 1.4950 | 62.03 | 2 | 203.8 | 2.7 | 59.0 | 10.1 |
| 4 5 3 | 1.4923 | 62.15 | 2 | 220.3 | 3.2 | 74.6 | 16.0 |
| 2 5 4 | 1.4785 | 62.80 | 2 | 199.4 | 2.5 | 43.9 | 5.5 |
| 4 0 −2 | 1.4641 | 63.49 | 2 | 209.5 | 2.7 | 56.2 | 8.8 |
| 4 3 −2 | 1.4624 | 63.57 | 2 | 167.9 | 1.8 | 54.8 | 8.4 |
| 0 3 5 | 1.4596 | 63.71 | 2 | 102.1 | 0.6 | 56.9 | 9.0 |
| 4 0 6 | 1.4570 | 63.84 | 2 | 172.1 | 1.8 | 66.6 | 12.3 |
| 4 −3 2 | 1.4414 | 64.61 | 2 | 182.2 | 2.0 | 48.5 | 6.4 |
| 5 0 5 | 1.4282 | 65.28 | 2 | 39.8 | 0.1 | 53.1 | 7.6 |
| −1 5 2 | 1.4239 | 65.50 | 2 | 27.6 | 0.0 | 50.0 | 6.7 |
| 4 5 4 | 1.4191 | 65.75 | 2 | 144.2 | 1.2 | 63.6 | 10.7 |
| 0 2 −6 | 1.4097 | 66.24 | 2 | 231.0 | 3.0 | 53.9 | 7.7 |
| 4 −1 6 | 1.3980 | 66.87 | 2 | 185.3 | 1.9 | 59.4 | 9.2 |
| 6 2 3 | 1.3617 | 68.90 | 2 | 174.4 | 1.6 | 53.5 | 7.1 |
| 0 2 6 | 1.3597 | 69.02 | 2 | 58.5 | 0.2 | 50.4 | 6.3 |
| 0 6 2 | 1.3454 | 69.86 | 2 | 147.4 | 1.1 | 53.5 | 7.0 |

### Limits

As a test, six supercells were drawn from the harmonic phonons' own distribution of displacements, with zero-point motion. This is the rms force that the harmonic constants miss in them, as a share of the whole, at the first of 100, 300 and 600 K where it passes 40%. The test's supercell is smaller than the phonons', and has harmonic constants of its own. A large share need not shift an element's mean frequency much.

| T (K) | All atoms of S5 | F | Ge | Sb | Bi |
| --- | --- | --- | --- | --- | --- |
| 300 | 43% | 48% | 31% | 36% | 39% |

Texture, absorption, anomalous scattering and diffuse scattering are left out. With the force constants interpolated between the supercell's own wave vectors, S5 has imaginary modes down to 0.46i THz, which are left out of any sum that meets them. At q = (0, 1/4, 0) in the conventional cell's reciprocal axes, interpolation gives 0.46i THz, and a supercell that holds that wave vector gives 0.21 THz. So that mode is an artefact of the interpolation. False softness tends to overstate the atoms' thermal motion, and makes other values that hang on the lowest modes less sure. In S5 43% of the rms force at 300 K isn't harmonic, so its values at that temperature and above are rough. No separate long-range electric term is added to the phonons, so the splitting of longitudinal from transverse optical modes is missing at Γ and rough near it.

## Local structure and the atoms' vibrations of polymorph S5

The phonons here are calculated in the learned interatomic potential that was used for the structure search.

Total scattering and X-ray absorption fine structure see distances between atoms, blurred by vibration. Neighbours tend to move together, so the blur is less than their separate motions would give. For two atoms joined by the unit vector d, the mean square relative displacement is σ² = d·U₁·d + d·U₂·d − 2⟨(d·u₁)(d·u₂)⟩, where U is an atom's own mean square displacement and the last term is summed over all the phonons with their phases.

### Polymorph S5

The phonons are the learned potential's, from a supercell of 3120 atoms and a mesh of 8×8×6 wave vectors. Distances are those of its static structure, with no thermal expansion.

#### Near contacts

Each row is a set of contacts that symmetry makes equal, in the first shell of its two elements. Two elements are listed if their shortest distance is within 1.25 times the larger of their nearest-neighbour distances. A shell ends at the widest gap in their distances that begins within 1.35 times the shortest. σ² is in Å². The last column is the share of the two atoms' separate motion at 300 K that their moving together removes.

| Pair | Length (Å) | In the primitive cell | σ² at 20 K | σ² at 100 K | σ² at 200 K | σ² at 300 K | σ² at 450 K | σ² at 600 K | Correlation |
| --- | --- | --- | --- | --- | --- | --- | --- | --- | --- |
| Ge–F | 1.685 | 1 | 0.0014 | 0.0015 | 0.0015 | 0.0015 | 0.0017 | 0.0020 | 93% |
| Ge–F | 1.731 | 1 | 0.0017 | 0.0017 | 0.0018 | 0.0020 | 0.0024 | 0.0029 | 95% |
| Ge–F | 1.773 | 1 | 0.0020 | 0.0020 | 0.0022 | 0.0025 | 0.0031 | 0.0038 | 93% |
| Ge–F | 1.792 | 1 | 0.0021 | 0.0022 | 0.0024 | 0.0027 | 0.0034 | 0.0043 | 87% |
| Ge–F | 1.796 | 1 | 0.0021 | 0.0022 | 0.0024 | 0.0027 | 0.0035 | 0.0043 | 88% |
| Ge–F | 1.809 | 1 | 0.0021 | 0.0022 | 0.0024 | 0.0029 | 0.0036 | 0.0045 | 87% |
| Ge–F | 1.812 | 1 | 0.0022 | 0.0023 | 0.0026 | 0.0030 | 0.0039 | 0.0049 | 92% |
| Ge–F | 1.821 | 1 | 0.0022 | 0.0023 | 0.0026 | 0.0030 | 0.0039 | 0.0049 | 91% |
| Ge–F | 1.824 | 1 | 0.0023 | 0.0024 | 0.0027 | 0.0031 | 0.0041 | 0.0051 | 85% |
| Ge–F | 1.827 | 1 | 0.0024 | 0.0025 | 0.0028 | 0.0033 | 0.0043 | 0.0054 | 84% |
| Ge–F | 1.840 | 1 | 0.0024 | 0.0025 | 0.0028 | 0.0033 | 0.0043 | 0.0054 | 85% |
| Ge–F | 1.861 | 1 | 0.0027 | 0.0028 | 0.0033 | 0.0041 | 0.0055 | 0.0070 | 81% |
| Sb–F | 1.833 | 1 | 0.0014 | 0.0014 | 0.0014 | 0.0015 | 0.0017 | 0.0020 | 95% |
| Sb–F | 1.834 | 1 | 0.0014 | 0.0014 | 0.0014 | 0.0015 | 0.0018 | 0.0021 | 95% |
| Sb–F | 1.842 | 1 | 0.0015 | 0.0015 | 0.0015 | 0.0016 | 0.0018 | 0.0021 | 96% |
| Sb–F | 1.842 | 1 | 0.0014 | 0.0015 | 0.0015 | 0.0016 | 0.0018 | 0.0021 | 97% |
| Sb–F | 1.844 | 1 | 0.0015 | 0.0015 | 0.0015 | 0.0016 | 0.0018 | 0.0022 | 97% |
| Sb–F | 1.845 | 1 | 0.0015 | 0.0015 | 0.0015 | 0.0016 | 0.0018 | 0.0022 | 94% |
| Sb–F | 1.845 | 1 | 0.0015 | 0.0015 | 0.0015 | 0.0016 | 0.0018 | 0.0022 | 96% |
| Sb–F | 1.883 | 1 | 0.0017 | 0.0017 | 0.0018 | 0.0020 | 0.0024 | 0.0030 | 95% |
| Sb–F | 1.884 | 1 | 0.0017 | 0.0017 | 0.0017 | 0.0019 | 0.0023 | 0.0028 | 94% |
| Sb–F | 1.890 | 1 | 0.0017 | 0.0017 | 0.0018 | 0.0019 | 0.0024 | 0.0029 | 93% |
| Sb–F | 1.907 | 1 | 0.0018 | 0.0018 | 0.0019 | 0.0021 | 0.0026 | 0.0032 | 92% |
| Sb–F | 1.912 | 1 | 0.0018 | 0.0019 | 0.0020 | 0.0023 | 0.0028 | 0.0035 | 92% |
| Sb–F | 1.918 | 1 | 0.0019 | 0.0019 | 0.0020 | 0.0023 | 0.0029 | 0.0035 | 92% |
| Sb–F | 1.920 | 1 | 0.0019 | 0.0019 | 0.0021 | 0.0023 | 0.0029 | 0.0036 | 91% |
| Sb–F | 1.923 | 1 | 0.0019 | 0.0019 | 0.0020 | 0.0023 | 0.0029 | 0.0036 | 93% |
| Sb–F | 1.924 | 1 | 0.0019 | 0.0019 | 0.0020 | 0.0023 | 0.0029 | 0.0035 | 91% |
| Sb–F | 1.936 | 1 | 0.0020 | 0.0020 | 0.0022 | 0.0025 | 0.0032 | 0.0040 | 91% |
| Sb–F | 1.936 | 1 | 0.0020 | 0.0020 | 0.0021 | 0.0024 | 0.0031 | 0.0038 | 93% |
| Bi–F | 2.098 | 1 | 0.0023 | 0.0024 | 0.0029 | 0.0036 | 0.0048 | 0.0061 | 83% |
| Bi–F | 2.155 | 1 | 0.0027 | 0.0029 | 0.0037 | 0.0047 | 0.0064 | 0.0083 | 81% |
| Bi–F | 2.247 | 1 | 0.0030 | 0.0035 | 0.0048 | 0.0064 | 0.0090 | 0.0118 | 71% |
| Bi–F | 2.251 | 1 | 0.0029 | 0.0035 | 0.0049 | 0.0065 | 0.0092 | 0.0120 | 71% |
| Bi–F | 2.260 | 1 | 0.0031 | 0.0040 | 0.0059 | 0.0080 | 0.0114 | 0.0150 | 64% |
| Bi–F | 2.271 | 1 | 0.0032 | 0.0039 | 0.0054 | 0.0073 | 0.0104 | 0.0136 | 68% |
| Bi–F | 2.285 | 1 | 0.0035 | 0.0041 | 0.0057 | 0.0078 | 0.0110 | 0.0144 | 71% |
| Bi–F | 2.291 | 1 | 0.0033 | 0.0042 | 0.0062 | 0.0085 | 0.0121 | 0.0159 | 70% |
| Bi–F | 2.318 | 1 | 0.0037 | 0.0044 | 0.0064 | 0.0087 | 0.0125 | 0.0164 | 63% |
| Bi–F | 2.322 | 1 | 0.0037 | 0.0044 | 0.0062 | 0.0085 | 0.0122 | 0.0159 | 70% |
| Bi–F | 2.339 | 1 | 0.0036 | 0.0043 | 0.0063 | 0.0085 | 0.0122 | 0.0160 | 64% |
| Bi–F | 2.365 | 1 | 0.0032 | 0.0044 | 0.0067 | 0.0093 | 0.0134 | 0.0176 | 62% |
| Bi–F | 2.382 | 1 | 0.0031 | 0.0044 | 0.0069 | 0.0096 | 0.0138 | 0.0181 | 57% |
| Bi–F | 2.385 | 1 | 0.0035 | 0.0046 | 0.0070 | 0.0098 | 0.0141 | 0.0185 | 65% |
| Bi–F | 2.416 | 1 | 0.0033 | 0.0048 | 0.0076 | 0.0107 | 0.0154 | 0.0203 | 47% |
| Bi–F | 2.423 | 1 | 0.0033 | 0.0045 | 0.0069 | 0.0096 | 0.0138 | 0.0182 | 60% |
| Bi–F | 2.433 | 1 | 0.0036 | 0.0052 | 0.0082 | 0.0115 | 0.0166 | 0.0219 | 58% |
| Bi–F | 2.472 | 1 | 0.0041 | 0.0066 | 0.0108 | 0.0155 | 0.0226 | 0.0298 | 49% |
| Bi–F | 2.477 | 1 | 0.0037 | 0.0057 | 0.0092 | 0.0130 | 0.0189 | 0.0250 | 53% |
| Bi–F | 2.492 | 1 | 0.0037 | 0.0064 | 0.0108 | 0.0155 | 0.0226 | 0.0299 | 46% |
| Bi–F | 2.503 | 1 | 0.0048 | 0.0069 | 0.0112 | 0.0159 | 0.0232 | 0.0306 | 50% |
| Bi–F | 2.508 | 1 | 0.0033 | 0.0056 | 0.0093 | 0.0131 | 0.0192 | 0.0253 | 57% |
| Bi–F | 2.509 | 1 | 0.0051 | 0.0077 | 0.0127 | 0.0182 | 0.0266 | 0.0352 | 43% |

Where a shell is narrow, a measurement sees its thermal σ² and the static variance of its lengths added together. By kind, and split at any gap of over 0.2 Å, these are:

| Pair | Contacts in the primitive cell | Mean length (Å) | Static variance (Å²) | Thermal σ² at 20 K (Å²) | At 300 K | Range of lengths (Å) | Range of σ² at 300 K |
| --- | --- | --- | --- | --- | --- | --- | --- |
| Ge–F | 12 | 1.798 | 0.0022 | 0.0021 | 0.0029 | 1.685 to 1.861 | 0.0015 to 0.0041 |
| Sb–F | 18 | 1.884 | 0.0014 | 0.0017 | 0.0020 | 1.833 to 1.936 | 0.0015 to 0.0025 |
| Bi–F | 23 | 2.357 | 0.0126 | 0.0035 | 0.0100 | 2.098 to 2.509 | 0.0036 to 0.0182 |

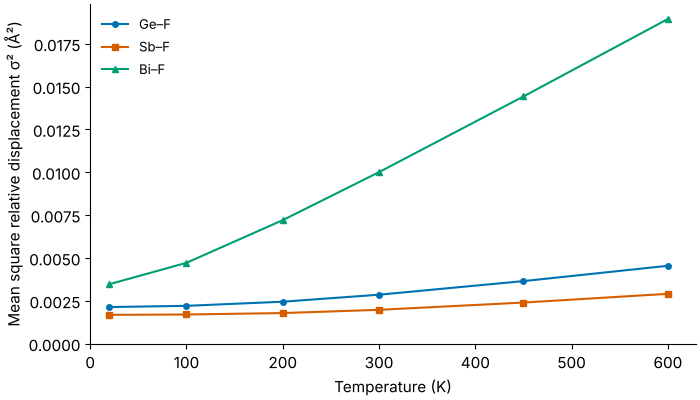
The mean σ² of each kind of near contact in S5. A stiff bond has a small value that rises slowly.

#### Pair distribution

Every pair within 13.5 Å adds a Gaussian of variance σ² at its distance. With ρᵢⱼ(r) the pairs of two elements per Å and per atom, each counted from both of its atoms, ρ the atoms per Å³ and w an element's weight, G(r) = Σ wᵢ·wⱼ·ρᵢⱼ(r)/(⟨w⟩²·r) − 4πr·ρ. Here ρ = 1/15.165. For X-rays w is taken as the atomic number, and for neutrons it is the natural element's scattering length in pymatgen's table. At 300 K, in 1/Å²:

| r (Å) | X-rays | neutrons |
| --- | --- | --- |
| 1.20 | −0.99 | −0.99 |
| 1.30 | −1.08 | −1.08 |
| 1.40 | −1.16 | −1.16 |
| 1.50 | −1.24 | −1.24 |
| 1.60 | −1.30 | −1.28 |
| 1.70 | −0.77 | −0.40 |
| 1.80 | 1.80 | 2.14 |
| 1.90 | 2.60 | 1.72 |
| 2.00 | −0.88 | −1.12 |
| 2.10 | −0.92 | −1.21 |
| 2.20 | −0.06 | −0.67 |
| 2.30 | 0.86 | 0.13 |
| 2.40 | 0.83 | 0.95 |
| 2.50 | 0.35 | 2.04 |
| 2.60 | −0.19 | 2.77 |
| 2.70 | −0.78 | 2.12 |
| 2.80 | −1.38 | 0.57 |
| 2.90 | −1.79 | −0.56 |
| 3.00 | −2.03 | −1.08 |
| 3.10 | −2.18 | −1.36 |
| 3.20 | −2.22 | −1.50 |
| 3.30 | −1.32 | −1.29 |
| 3.40 | −0.90 | −1.09 |
| 3.50 | −1.55 | −1.02 |
| 3.60 | −1.18 | −0.72 |
| 3.70 | −0.68 | −0.42 |
| 3.80 | −0.29 | −0.42 |
| 3.90 | 0.06 | −0.50 |
| 4.00 | 0.80 | −0.30 |
| 4.10 | 2.50 | 0.10 |
| 4.20 | 4.68 | 0.65 |
| 4.30 | 4.22 | 0.80 |
| 4.40 | 2.28 | 0.73 |
| 4.50 | 0.52 | 0.68 |
| 4.60 | −0.10 | 0.72 |
| 4.70 | −0.19 | 0.72 |
| 4.80 | −0.37 | 0.56 |
| 4.90 | −0.66 | 0.37 |
| 5.00 | −0.76 | 0.30 |
| 5.10 | −0.46 | 0.27 |
| 5.20 | 0.12 | 0.24 |
| 5.30 | 0.27 | 0.12 |
| 5.40 | 0.16 | −0.11 |
| 5.50 | 0.36 | −0.29 |
| 5.60 | 0.24 | −0.37 |
| 5.70 | −0.08 | −0.33 |
| 5.80 | −0.13 | −0.24 |
| 5.90 | −0.22 | −0.18 |
| 6.00 | −0.26 | −0.06 |
| 6.10 | −0.06 | 0.08 |
| 6.20 | 0.13 | 0.16 |
| 6.30 | −0.04 | 0.10 |
| 6.40 | −0.50 | −0.13 |
| 6.50 | −0.94 | −0.31 |
| 6.60 | −1.30 | −0.30 |
| 6.70 | −1.58 | −0.22 |
| 6.80 | −1.49 | −0.17 |
| 6.90 | −1.09 | −0.15 |
| 7.00 | −0.61 | −0.10 |
| 7.10 | −0.17 | −0.02 |
| 7.20 | −0.10 | 0.00 |
| 7.30 | −0.53 | −0.06 |
| 7.40 | −1.01 | −0.17 |
| 7.50 | −1.28 | −0.37 |
| 7.60 | −1.30 | −0.61 |
| 7.70 | −1.00 | −0.70 |
| 7.80 | −0.64 | −0.62 |
| 7.90 | −0.43 | −0.47 |
| 8.00 | 0.15 | −0.22 |

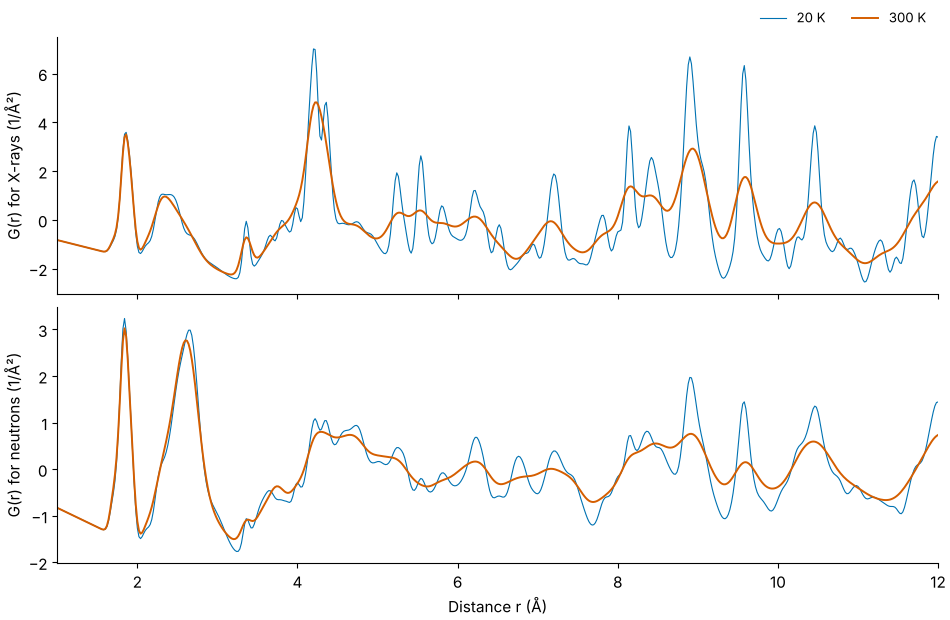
The reduced pair distribution function of S5 at 20 and 300 K, weighted for X-rays and for neutrons. The peaks' widths come from harmonic vibration alone, with no instrument's blur.

#### Kinetic energies and isotopes

An atom's kinetic energy K is half of its share of every mode's energy, and its mean force constant is its mass times its mean square angular frequency. K exceeds the classical 3kT/2 by an amount that, when hot, goes as the force constant over the mass, so among one element's sites the stiffest draws the heavy isotopes most. Modes too soft to count elsewhere are given their classical energy here. For a nominal isotope one unit heavier than the element's mean mass m, whether or not it has one, ln β = (K/kT − 3/2)/(m + 1), to first order in the mass. For the first site below at 300 K that is (49.917/25.852 − 1.5)/(19.00 + 1) = 21.55×10⁻³. Between two phases at equilibrium the difference of their 1000 ln β is the vibrational part of the fractionation, per thousand. In the heaviest elements the nucleus's size matters more.

| Element | Atoms | Nearest neighbour (Å) | K at 20 K (meV) | K at 300 K | K at 600 K | Force constant (N/m) | 1000 ln β at 300 K | At 600 K |
| --- | --- | --- | --- | --- | --- | --- | --- | --- |
| F | 1 | 1.844 | 30.339 | 49.917 | 83.712 | 193 | 21.55 | 5.95 |
| F | 1 | 1.812 | 32.324 | 49.023 | 83.014 | 168 | 19.82 | 5.28 |
| F | 1 | 1.842 | 30.090 | 49.791 | 83.648 | 191 | 21.30 | 5.89 |
| F | 1 | 1.840 | 29.026 | 47.391 | 82.119 | 140 | 16.66 | 4.41 |
| F | 1 | 1.918 | 30.026 | 48.095 | 82.528 | 153 | 18.02 | 4.81 |
| F | 1 | 1.792 | 28.513 | 47.507 | 82.221 | 144 | 16.88 | 4.51 |
| F | 1 | 1.773 | 30.815 | 48.688 | 82.876 | 165 | 19.17 | 5.15 |
| F | 1 | 1.809 | 32.821 | 49.338 | 83.192 | 174 | 20.43 | 5.45 |
| F | 1 | 1.912 | 30.471 | 48.232 | 82.602 | 156 | 18.29 | 4.88 |
| F | 1 | 1.861 | 28.914 | 46.994 | 81.880 | 133 | 15.89 | 4.18 |
| F | 1 | 1.907 | 30.406 | 48.573 | 82.821 | 163 | 18.95 | 5.09 |
| F | 1 | 1.884 | 29.682 | 48.572 | 82.860 | 165 | 18.94 | 5.13 |
| F | 1 | 1.845 | 30.786 | 49.893 | 83.689 | 192 | 21.50 | 5.93 |
| F | 1 | 1.936 | 28.480 | 47.262 | 82.065 | 139 | 16.41 | 4.36 |
| F | 1 | 1.824 | 31.403 | 48.342 | 82.626 | 156 | 18.50 | 4.90 |
| F | 1 | 1.796 | 28.124 | 47.425 | 82.178 | 143 | 16.73 | 4.47 |
| F | 1 | 1.731 | 30.424 | 49.424 | 83.388 | 182 | 20.59 | 5.64 |
| F | 1 | 1.842 | 30.795 | 50.111 | 83.826 | 197 | 21.92 | 6.06 |
| F | 1 | 1.883 | 30.504 | 49.014 | 83.104 | 172 | 19.80 | 5.37 |
| F | 1 | 1.924 | 28.965 | 47.596 | 82.259 | 145 | 17.06 | 4.55 |
| F | 1 | 1.936 | 28.823 | 47.406 | 82.139 | 141 | 16.69 | 4.43 |
| F | 1 | 1.845 | 30.177 | 49.735 | 83.610 | 190 | 21.19 | 5.85 |
| F | 1 | 1.685 | 32.183 | 51.122 | 84.488 | 219 | 23.88 | 6.70 |
| F | 1 | 1.920 | 28.589 | 47.495 | 82.207 | 144 | 16.86 | 4.50 |
| F | 1 | 1.821 | 32.386 | 48.933 | 82.954 | 166 | 19.64 | 5.22 |
| F | 1 | 1.923 | 30.116 | 48.222 | 82.598 | 156 | 18.27 | 4.88 |
| F | 1 | 1.833 | 30.919 | 50.248 | 83.929 | 200 | 22.19 | 6.16 |
| F | 1 | 2.098 | 28.269 | 46.532 | 81.629 | 125 | 15.00 | 3.94 |
| F | 1 | 1.827 | 29.697 | 47.486 | 82.159 | 142 | 16.84 | 4.45 |
| F | 1 | 1.834 | 31.142 | 50.266 | 83.930 | 200 | 22.22 | 6.16 |
| F | 1 | 2.155 | 24.940 | 44.998 | 80.801 | 99 | 12.03 | 3.14 |
| F | 1 | 1.890 | 28.997 | 48.375 | 82.757 | 162 | 18.56 | 5.03 |
| Ge | 1 | 1.685 | 29.266 | 48.268 | 82.701 | 612 | 4.99 | 1.35 |
| Ge | 1 | 1.731 | 29.198 | 48.387 | 82.738 | 614 | 5.05 | 1.36 |
| Sb | 1 | 1.833 | 23.927 | 46.634 | 81.857 | 860 | 2.48 | 0.68 |
| Sb | 1 | 1.842 | 23.591 | 46.583 | 81.832 | 856 | 2.46 | 0.67 |
| Sb | 1 | 1.842 | 23.287 | 46.613 | 81.847 | 858 | 2.47 | 0.68 |
| Bi | 1 | 2.098 | 9.905 | 40.047 | 78.207 | 218 | 0.23 | 0.06 |
| Bi | 1 | 2.247 | 9.845 | 39.943 | 78.151 | 199 | 0.21 | 0.05 |
| Bi | 1 | 2.251 | 10.178 | 39.998 | 78.178 | 208 | 0.22 | 0.06 |

### Limits

As a test, six supercells were drawn from the harmonic phonons' own distribution of displacements, with zero-point motion. This is the rms force that the harmonic constants miss in them, as a share of the whole, at the first of 100, 300 and 600 K where it passes 40%. The test's supercell is smaller than the phonons', and has harmonic constants of its own. A large share need not shift an element's mean frequency much.

| T (K) | All atoms of S5 | F | Ge | Sb | Bi |
| --- | --- | --- | --- | --- | --- |
| 300 | 43% | 48% | 31% | 36% | 39% |

The motion is harmonic, so the peaks are symmetric. These values have no error bar of their own. With the force constants interpolated between the supercell's own wave vectors, S5 has imaginary modes down to 0.46i THz, which are left out of any sum that meets them. At q = (0, 1/4, 0) in the conventional cell's reciprocal axes, interpolation gives 0.46i THz, and a supercell that holds that wave vector gives 0.21 THz. So that mode is an artefact of the interpolation. False softness tends to overstate the atoms' thermal motion, and makes other values that hang on the lowest modes less sure. In S5 43% of the rms force at 300 K isn't harmonic, so its values at that temperature and above are rough. No separate long-range electric term is added to the phonons, so the splitting of longitudinal from transverse optical modes is missing at Γ and rough near it.
